# Simulated properties of LiErAlPbBr9, polymorph S9

The nominal charges in LiErAlPbBr9 are Li +1, Er +3, Al +3, Pb +2 and Br -1. A structure search gave the polymorphs and their orderings their names. “The learned potential” is the interatomic potential of that search. Our DFT code, like VASP, is a plane-wave DFT code. r²SCAN+EpsX is a hybrid whose share of exact exchange is set by the crystal's calculated ε∞. These logs supplement a report on the compound, whose other calculations supply the inputs that aren't derived here.

S9, an ordered state, as relaxed in r²SCAN+rVV10 with no U, in fractional coordinates:
P1; a 11.051, b 12.660, c 12.694, α 102.8, β 103.7, γ 97.5
Li 0.386 0.930 0.523
Li 0.954 0.857 0.510
Li 0.614 0.542 0.987
Li 0.959 0.355 0.004
Er 0.069 0.902 0.252
Er 0.926 0.077 0.738
Er 0.075 0.402 0.762
Er 0.933 0.580 0.247
Al 0.511 0.707 0.477
Al 0.493 0.263 0.519
Al 0.507 0.212 0.979
Al 0.486 0.768 0.023
Pb 0.787 0.479 0.512
Pb 0.210 0.481 0.491
Pb 0.791 0.988 0.014
Pb 0.218 0.994 0.991
Br 0.162 0.957 0.481
Br 0.048 0.902 0.741
Br 0.506 0.845 0.387
Br 0.722 0.713 0.569
Br 0.422 0.036 0.860
Br 0.987 0.336 0.518
Br 0.292 0.002 0.233
Br 0.153 0.200 0.739
Br 0.504 0.131 0.617
Br 0.280 0.258 0.433
Br 0.613 0.237 0.394
Br 0.017 0.642 0.486
Br 0.710 0.973 0.768
Br 0.846 0.781 0.273
Br 0.577 0.943 0.138
Br 0.836 0.017 0.517
Br 0.392 0.749 0.605
Br 0.946 0.074 0.253
Br 0.163 0.452 0.984
Br 0.047 0.401 0.240
Br 0.498 0.344 0.881
Br 0.720 0.219 0.067
Br 0.422 0.532 0.363
Br 0.984 0.838 0.016
Br 0.293 0.506 0.733
Br 0.157 0.704 0.240
Br 0.490 0.632 0.115
Br 0.278 0.764 0.929
Br 0.610 0.725 0.900
Br 0.012 0.141 0.983
Br 0.711 0.480 0.266
Br 0.845 0.281 0.774
Br 0.578 0.439 0.639
Br 0.842 0.526 0.020
Br 0.388 0.237 0.105
Br 0.944 0.570 0.750
Li has 4 or 5 Br at 2.49–2.86 Å; Er has 6 Br at 2.64–2.92 Å; Al has 4 Br at 2.29–2.33 Å; Pb has 7 Br at 2.92–3.50 Å.
By those neighbours, the Li polyhedra share corners with one another and form isolated groups; the Er polyhedra share edges with one another and form isolated groups; no two Al share an anion; the Pb polyhedra share edges with one another and form isolated groups. All the bonds between cations and anions together form a three-dimensional network.

A calculation below may use another cell or other axes, or relax the structure again.

## Magnetism of LiErAlPbBr9, polymorph S9

These runs look for the magnetic ground state. They fix a Hubbard U, try several fillings of the open shells, and go on to compare spin orders where there are any to compare.

Starting structure, polymorph S9, as r²SCAN+rVV10 relaxed it
atoms  volume (Å³ an atom)
52     31.736

Our DFT code, linear response in r²SCAN+U, polymorph S9, in a first state, with U in = Er 4.0 eV, cell repeated 1×1×1
Crystal: 52 atoms, lattice volume = 1650.292 Å³
The response gave no U.

Mean energy of the shell's filled levels (eV), polymorph S9, and the U at which r²SCAN+U meets HSE06: U in + (HSE06 − at U in) / (at U in + 1 − at U in)
element  measured from                       HSE06   at U in  at U in + 1  U (eV)
Er       the mean of the filled Br p levels  -3.859  -3.931   -4.49        3.87

Mean energy of the shell's filled levels (eV), polymorph S9, and the U at which r²SCAN+U meets HSE06: U in + (HSE06 − at U in) / (at U in + 1 − at U in)
element  measured from                       HSE06   at U in  at U in + 1  U (eV)
Er       the mean of the filled Br p levels  -3.859  -3.837   -4.402       3.91

U by element, polymorph S9. The U used comes from the state before the last search, as the mean over that element's sites, and the last column is how far it moves when recalculated in that search's lowest state
element  U used (eV)  from              change (eV)
Er       3.87         matched to HSE06  0.04

Occupation-matrix control in r²SCAN+U, polymorph S9, Er with 11 electrons: 63 of 63 starts converged (its two orbital bases give 63 distinct high-spin fillings), and the lowest 10 are listed.

start                                                                         above lowest (eV an ion)  gap (eV)  moments (μB)
↑ x3 y3 z3 x(y2-z2) y(z2-x2) z(x2-y2) xyz, ↓ x3 y3 z3 y(z2-x2)                0.0000                    3.13      Er |m| 3.00 to 3.00
↑ x3 y3 z3 x(y2-z2) y(z2-x2) z(x2-y2) xyz, ↓ x3 y3 z3 z(x2-y2)                0.0001                    3.13      Er |m| 3.00 to 3.00
↑ x3 y3 z3 x(y2-z2) y(z2-x2) z(x2-y2) xyz, ↓ x3 y3 z3 x(y2-z2)                0.0003                    3.13      Er |m| 3.00 to 3.00
↑ z3 xz2 yz2 z(x2-y2) xyz x(x2-3y2) y(3x2-y2), ↓ yz2 z(x2-y2) xyz x(x2-3y2)   0.0264                    3.10      Er |m| 3.00 to 3.01
↑ z3 xz2 yz2 z(x2-y2) xyz x(x2-3y2) y(3x2-y2), ↓ z3 yz2 xyz x(x2-3y2)         0.0264                    3.10      Er |m| 3.00 to 3.01
↑ z3 xz2 yz2 z(x2-y2) xyz x(x2-3y2) y(3x2-y2), ↓ xz2 z(x2-y2) xyz y(3x2-y2)   0.0267                    3.11      Er |m| 3.00 to 3.01
↑ z3 xz2 yz2 z(x2-y2) xyz x(x2-3y2) y(3x2-y2), ↓ z3 xz2 xyz y(3x2-y2)         0.0267                    3.10      Er |m| 3.00 to 3.01
↑ z3 xz2 yz2 z(x2-y2) xyz x(x2-3y2) y(3x2-y2), ↓ z3 yz2 x(x2-3y2) y(3x2-y2)   0.0990                    3.02      Er |m| 3.00 to 3.01
↑ z3 xz2 yz2 z(x2-y2) xyz x(x2-3y2) y(3x2-y2), ↓ yz2 xyz x(x2-3y2) y(3x2-y2)  0.1202                    2.60      Er |m| 3.00 to 3.01
↑ z3 xz2 yz2 z(x2-y2) xyz x(x2-3y2) y(3x2-y2), ↓ xz2 xyz x(x2-3y2) y(3x2-y2)  0.2158                    2.59      Er |m| 3.00 to 3.01

The routes to the ground state at that U, polymorph S9. Each is named for its start, which the run is free to leave. The fillings tried have the nominal charge's count of electrons, or one within an electron of it. Where none of them beat the state that the search began with, an element's lowest filling is that state's
route                          E (eV)         gap (eV)  moments (μB)
lowest of all                  -199686.97543  3.133     Er +3.00,+3.00,+3.00,+3.00
each element's lowest filling  -199686.97542  3.13      Er +3.00,+3.00,+3.00,+3.00
Our code's search              -199681.24457  1.095     Er -1.01,+1.01,+3.00,+1.01
U-ramping                      not converged            none

Unlike fillings after relaxation of the cell and atoms in r²SCAN+U+D4, polymorph S9. The spin orders are calculated on filling 2
state      atoms  volume (Å³ an atom)  space group  E (eV)         gap (eV)  moments (μB)
filling 1  52     32.364               P1           -199691.32544  3.106     Er +3.00,+3.00,+3.00,+3.00
filling 2  52     32.363               P1           -199691.32548  3.106     Er +3.00,+3.00,+3.00,+3.00

The primitive cell to which the supercells and wavevectors below refer, and its spins, polymorph S9
a =  11.1561   0.0260   0.0095  (Å; length 11.156)
b =  -1.6325  12.5597   0.0043  (Å; length 12.665)
c =  -3.0081  -3.2818  12.0027  (Å; length 12.802)
element  fractional position   moment (μB)
Er       0.0713 0.9014 0.2508  +3.00
Er       0.9243 0.0770 0.7396  +3.00
Er       0.0750 0.4026 0.7598  +3.00
Er       0.9308 0.5804 0.2480  +3.00

Collinear spin orders in r²SCAN+U, polymorph S9, with the occupation matrices held (which in tests changed such energies by up to about a third): the lowest 14 of 35, each against parallel spins in its own supercell (rows of the matrix on the primitive cell)
supercell    spins     above parallel (meV a primitive cell)  gap (eV)
101/011/002  uuuudddd  -0.370                                 3.12
100/011/002  ududdudu  -0.370                                 3.12
100/010/001  uudd      -0.370                                 3.12
200/010/001  udduduud  -0.369                                 3.12
101/010/002  udduduud  -0.367                                 3.12
100/010/002  uudddduu  -0.366                                 3.13
100/010/001  udud      -0.365                                 3.12
200/010/001  uuuudddd  -0.364                                 3.12
110/020/001  udduduud  -0.362                                 3.12
110/020/001  uuuudddd  -0.362                                 3.12
101/010/002  uuuudddd  -0.362                                 3.12
100/011/002  uudddduu  -0.357                                 3.12
100/010/001  uuud      -0.205                                 3.12
110/020/001  uduududd  -0.202                                 3.12

The order that is called the lowest from here on, polymorph S9
uudd in 100/010/001
It lies 0.000 meV a primitive cell above uuuudddd in 101/011/002, and is taken because a near-tie goes to the earlier supercell in a fixed list, and to parallel spins.

Heisenberg fit, E = −Σ J s·s′ over pairs of unit spins within 10.5 Å, polymorph S9: 35 orders, rms energy 0.249 meV, rms miss of an order that is left out 0.003 meV
pair   distance (Å)  pairs a cell  J (meV)         error (meV)
Er–Er  4.16–4.16     1             -0.094          0.000
Er–Er  4.18–4.18     1             -0.082          0.000
Er–Er  6.79–6.80     2             -0.001          0.000
Er–Er  7.27–7.27     1             -0.001          0.000
Er–Er  7.29–7.29     1             -0.001          0.000
Er–Er  7.86–7.86     2             -0.002          0.000
Er–Er  8.00–8.01     2             -0.002          0.000
Er–Er  8.94–8.96     2             -0.001          0.000
Er–Er  9.75–9.75     1             not determined
Er–Er  9.77–9.77     1             not determined
Er–Er  9.88–9.89     1             not determined
Er–Er  9.91–9.91     1             not determined
Er–Er  10.01–10.01   1             not determined
Er–Er  10.04–10.04   1             not determined

Our DFT code, HSE06, polymorph S9, the lowest order, run in supercell 100/010/001
Crystal: 52 atoms, lattice volume = 1682.864 Å³
Magnetization: 0.0000 μB (210.0000 up, 210.0000 down)
Absolute magnetization: 12.1561 μB (∫|ρ↑−ρ↓|, with the PAW one-centre terms)
E sigma→0 (E₀):  -199297.174029 eV

Our DFT code, HSE06, polymorph S9, a rival (udud in 100/010/001), run in supercell 100/010/001
Crystal: 52 atoms, lattice volume = 1682.864 Å³
Magnetization: 0.0000 μB (210.0000 up, 210.0000 down)
Absolute magnetization: 12.1558 μB (∫|ρ↑−ρ↓|, with the PAW one-centre terms)
E sigma→0 (E₀):  -199297.174024 eV

That rival above the lowest order, polymorph S9. It is the closest among the orders that fit one supercell with the lowest, kept their moments before the hybrid and differ from it in the fitted pairs' alignments. The hybrid's difference is rounded to a hundredth of a meV
functional  meV a primitive cell
r²SCAN+U    0.005
HSE06       0.000
other orders that lie below that rival in r²SCAN+U and weren't run in HSE06: 5, the nearest within 0.000 meV of the lowest

The lowest order after its own relaxation in r²SCAN+U+D4, polymorph S9
state         atoms  volume (Å³ an atom)  space group  E (eV)         gap (eV)  moments (μB)
lowest order  52     32.363               P1           -199691.32585  3.121     Er +3.00,+3.00,-3.00,-3.00



Our DFT code, the run with spin–orbit coupling, polymorph S9. Fully relativistic potentials give this energy a zero of its own.
r²SCAN+U gives a shell that isn't half full too little orbital moment, in an f shell by several times, so its orbital and total moments here are unreliable
Magnetization: |M| = 5.9022 μB,  M = (+5.9022, +0.0001, +0.0001) μB
E sigma→0 (E₀):  -199340.413951 eV
--- Hubbard shell moments (per corrected site; Tr N in electrons; μ in μ_B) ---
  shell 0 (Er): Tr N=10.9962  μ_S=(+2.9051, +0.0001, -0.0000)  μ_L=(+0.9739, +0.0021, -0.0006)  μ=(+3.8790, +0.0021, -0.0007)
  shell 1 (Er): Tr N=10.9953  μ_S=(+2.9061, +0.0000, +0.0000)  μ_L=(+0.9750, +0.0005, +0.0013)  μ=(+3.8811, +0.0005, +0.0014)
  shell 2 (Er): Tr N=10.9954  μ_S=(+2.9057, +0.0001, -0.0000)  μ_L=(+0.9750, +0.0024, -0.0007)  μ=(+3.8807, +0.0025, -0.0007)
  shell 3 (Er): Tr N=10.9962  μ_S=(-2.9055, -0.0000, -0.0000)  μ_L=(-0.9744, -0.0008, -0.0010)  μ=(-3.8799, -0.0009, -0.0010)

Our DFT code, high-frequency dielectric tensor by linear response in HSE06, polymorph S9, and the hybrid's share of exact exchange
  3.353    0.038    0.004
  0.038    3.245   -0.105
  0.004   -0.105    3.233
3 / trace = 3 / 9.831 = 0.305
Our DFT code warned that the k-mesh looks too coarse for this response.

On the structure relaxed in r2SCAN+EpsX+D4, polymorph S9 (52 atoms, P1, 32.06 Å³ an atom). The gaps are between the points of a coarse k-mesh, and so are upper limits
method and order                E (eV)         gap (eV)  net moment (μB)  moments (μB)
r2SCAN+EpsX+D4, lowest order    -199638.71651  5.816     0.0              Er +3.01,+3.01,-3.01,-3.01
r2SCAN+EpsX+D4, parallel spins  -199638.71623  5.811     12.0             Er +3.01,+3.01,+3.01,+3.01
HSE06+D4, lowest order          -199307.60516  4.08      0.0              Er +2.99,+2.99,-2.99,-2.99

The lowest order's own cell after that relaxation, and its moments over 0.3 μB, polymorph S9
a =  11.1090   0.0248  -0.0038  (Å; length 11.109)
b =  -1.6269  12.5426   0.0184  (Å; length 12.648)
c =  -3.0092  -3.2653  11.9576  (Å; length 12.755)
element  fractional position   moment (μB)
Er       0.0713 0.9029 0.2519  +3.01
Er       0.9243 0.0767 0.7383  +3.01
Er       0.0747 0.4042 0.7612  -3.01
Er       0.9311 0.5800 0.2469  -3.01

### Limits

An order is the lowest only among the collinear ones that were tried, and on the one state of the open shells that they started from. Any temperature is for classical spins with fitted couplings. For an open f shell that isn't half filled, those leave out the shell's large anisotropy, and the temperature is no prediction.

## Charges and bonding of LiErAlPbBr9 in polymorph S9

It is one ordered structure, in space group P1.

Bader's analysis divides space at the surfaces across which the electron density has no gradient, so that each nucleus has a basin. The basins were found in the density of all electrons, rebuilt from the projector-augmented waves, with the weights of Yu and Trinkle in critic2. The smooth valence density was then added up in them, since a grid can't resolve the cusps at the nuclei.

The cell has 52 atoms, and these vectors in Å, which fix the axes x, y and z and all fractional coordinates: a₁ = (11.0510, -0.0037, -0.0169); a₂ = (-1.6506, 12.5517, 0.0245); a₃ = (-2.9993, -3.2548, 11.8969). The 4f electrons of Er are kept in the core, so their levels, moments and transitions are left out. The density is that of r²SCAN+rVV10 in VASP at 600 eV, on a 2×2×2 mesh of k-points, and is tabulated on a grid of 192×216×216 points.

```
       N       E                     dE             d eps       ncg     rms          rms(c)
DAV:   1    -0.950743842687E+03   -0.95074E+03   -0.94402E+00  6105   0.126E+01    0.440E+00
DAV:   2    -0.950691561097E+03    0.52282E-01   -0.62002E-01  7635   0.390E+00    0.300E+00
DAV:   3    -0.950679937764E+03    0.11623E-01   -0.24680E-01  6960   0.148E+00    0.992E-01
DAV:   4    -0.950676549214E+03    0.33886E-02   -0.41275E-02  7335   0.636E-01    0.547E-01
DAV:   5    -0.950676857806E+03   -0.30859E-03   -0.55952E-03  7380   0.226E-01    0.112E-01
DAV:   6    -0.950676675034E+03    0.18277E-03   -0.11995E-03  7440   0.114E-01    0.775E-02
DAV:   7    -0.950676694537E+03   -0.19503E-04   -0.19086E-04  5970   0.434E-02    0.276E-02
DAV:   8    -0.950676701479E+03   -0.69415E-05   -0.82702E-06  3090   0.200E-02
   1 F= -.95067670E+03 E0= -.95067670E+03  d E =-.166532E-21
```

This is critic2's table, with the atoms in order of atomic number. Volumes are in bohr³, each of 0.14818 Å³. The last column has the valence electrons in each basin, and the columns cp, ncp and mult, which label the sites, aren't used. Nor are Pop and Lap, the sums of the whole density and its Laplacian, which the cusps spoil.

```
* Integrated atomic properties
# Integrable properties 1 to 4
# Id   cp   ncp   Name  Z   mult     Volume            Pop             Lap          electrons
  1    1    1      Li   3   --   2.86678049E+01  2.09596080E+00 -1.73797762E-01  2.09479438E+00
  2    2    2      Li   3   --   2.81352860E+01  2.08945380E+00 -1.17729092E-01  2.08828097E+00
  3    3    3      Li   3   --   2.86390018E+01  2.09527700E+00  2.39234510E-02  2.09472164E+00
  4    4    4      Li   3   --   2.80205589E+01  2.08868631E+00  1.31110783E-02  2.08890316E+00
  5    5    5      Al   13  --   3.70663496E+01  1.08204290E+01 -2.07094361E-02  6.97703411E-01
  6    6    6      Al   13  --   3.73121516E+01  1.06896033E+01 -1.33699421E-01  6.97644521E-01
  7    7    7      Al   13  --   3.72971480E+01  1.05936868E+01 -6.55480858E-02  6.96913838E-01
  8    8    8      Al   13  --   3.70532062E+01  1.06836241E+01  2.19048299E-01  6.98166171E-01
  9    9    9      Br   35  --   2.77192682E+02  3.57362748E+01 -2.36877872E+00  7.76642065E+00
  10   10   10     Br   35  --   2.72247024E+02  3.81441220E+01  4.97840495E-01  7.69336345E+00
  11   11   11     Br   35  --   2.78134495E+02  3.44907410E+01  3.04237884E-01  7.78998423E+00
  12   12   12     Br   35  --   2.69097211E+02  3.56015768E+01 -9.58758978E-01  7.74544603E+00
  13   13   13     Br   35  --   2.70335252E+02  3.74186016E+01  7.07997672E-01  7.73899671E+00
  14   14   14     Br   35  --   2.54560519E+02  3.43989382E+01  4.34276559E-01  7.61321276E+00
  15   15   15     Br   35  --   2.57076209E+02  3.51265664E+01  4.37859299E-02  7.62646336E+00
  16   16   16     Br   35  --   2.64278273E+02  3.43273796E+01 -1.68094755E-01  7.67305602E+00
  17   17   17     Br   35  --   2.81746566E+02  3.46048575E+01 -7.93434492E-01  7.79533515E+00
  18   18   18     Br   35  --   2.73493140E+02  3.44721604E+01 -1.23324505E-01  7.71121684E+00
  19   19   19     Br   35  --   2.97245063E+02  3.58719778E+01  1.24122720E+00  7.73081255E+00
  20   20   20     Br   35  --   2.49997199E+02  3.53946375E+01  4.12676883E-01  7.68787179E+00
  21   21   21     Br   35  --   2.59165311E+02  3.70272626E+01  4.71624150E-01  7.64413149E+00
  22   22   22     Br   35  --   2.58274902E+02  3.45274059E+01  1.08697753E+00  7.71329233E+00
  23   23   23     Br   35  --   2.73090025E+02  3.60421801E+01  1.27748838E+00  7.73797420E+00
  24   24   24     Br   35  --   2.85255157E+02  3.44818724E+01  9.76030252E-01  7.69981443E+00
  25   25   25     Br   35  --   2.93358086E+02  3.44172666E+01  6.66782756E-01  7.78582482E+00
  26   26   26     Br   35  --   2.76700480E+02  3.46286340E+01  3.15566737E-01  7.62109955E+00
  27   27   27     Br   35  --   2.86890314E+02  3.43099709E+01 -1.15650287E-01  7.70513574E+00
  28   28   28     Br   35  --   2.73849742E+02  3.54548264E+01  9.14976121E-01  7.68272189E+00
  29   29   29     Br   35  --   2.81152090E+02  3.44595076E+01 -1.50518557E+00  7.79607016E+00
  30   30   30     Br   35  --   2.69965206E+02  3.54647772E+01 -3.42176069E-01  7.74540470E+00
  31   31   31     Br   35  --   2.75350666E+02  3.54124521E+01 -7.13866100E-01  7.73835006E+00
  32   32   32     Br   35  --   2.56108089E+02  3.52996108E+01 -1.85637775E+00  7.62263389E+00
  33   33   33     Br   35  --   2.57485748E+02  3.54589020E+01 -9.88765843E-01  7.62359674E+00
  34   34   34     Br   35  --   2.65180284E+02  4.52232727E+01 -3.57828554E+00  7.67375940E+00
  35   35   35     Br   35  --   2.81505267E+02  3.49943215E+01 -1.63418821E+00  7.79061991E+00
  36   36   36     Br   35  --   2.75338168E+02  3.44835637E+01  2.08836850E+00  7.71588732E+00
  37   37   37     Br   35  --   2.94468402E+02  3.45767269E+01  2.25335306E-01  7.78164702E+00
  38   38   38     Br   35  --   2.45986999E+02  3.43212360E+01  1.66574181E+00  7.68095052E+00
  39   39   39     Br   35  --   2.60930770E+02  3.42230564E+01  8.95278407E-01  7.65010824E+00
  40   40   40     Br   35  --   2.58089960E+02  3.48408324E+01 -1.93442772E-01  7.71590161E+00
  41   41   41     Br   35  --   2.68940460E+02  4.13102357E+01  2.30471148E+00  7.73917065E+00
  42   42   42     Br   35  --   2.76724513E+02  3.46110347E+01 -1.20635185E+00  7.76061621E+00
  43   43   43     Br   35  --   2.94623180E+02  3.43821458E+01 -3.12600769E-02  7.72839434E+00
  44   44   44     Br   35  --   2.76593416E+02  3.82853912E+01  1.25840345E+00  7.62987806E+00
  45   45   45     Er   68  --   1.02807761E+02  6.35999794E+01 -6.61317279E-01  7.04726119E+00
  46   46   46     Er   68  --   1.02795708E+02  6.33648764E+01 -1.05130071E-01  7.05480902E+00
  47   47   47     Er   68  --   1.03554676E+02  6.39571621E+01  7.45605756E-02  7.05152584E+00
  48   48   48     Er   68  --   1.02018245E+02  6.37530937E+01 -1.16678439E+00  7.05015840E+00
  49   49   49     Pb   82  --   1.66982208E+02  7.66324969E+01 -4.09459643E-01  1.47719944E+01
  50   50   50     Pb   82  --   1.70088358E+02  8.05025683E+01  6.12312987E-01  1.47717420E+01
  51   51   51     Pb   82  --   1.68449975E+02  8.12239295E+01 -2.00914349E+00  1.47795298E+01
  52   52   52     Pb   82  --   1.67398928E+02  8.08292243E+01  2.70897630E+00  1.47606876E+01
------------------------------------------------------------------------------------------------
  Sum                            1.11367182E+04  1.90884437E+03 -4.97246688E-12  3.75999999E+02
```

critic2 took 24.7 s, reading the grids included, with 16 threads (AMD EPYC).

The basins hold 376.000 of the cell's 376 valence electrons, and fill 1650.29 of its 1650.29 Å³. An atom's charge is the valence count that the calculation gives it, less the electrons N in its basin. Its radius is that of a sphere of the basin's volume.

| Site | Atoms | Fractional position | Valence | N | Charge (e) | Volume (Å³) | Radius (Å) |
| --- | --- | --- | --- | --- | --- | --- | --- |
| Li1 | 1 | 0.386 0.930 0.523 | 3 | 2.095 | +0.905 | 4.25 | 1.00 |
| Li2 | 1 | 0.954 0.857 0.510 | 3 | 2.088 | +0.912 | 4.17 | 1.00 |
| Li3 | 1 | 0.614 0.542 0.987 | 3 | 2.095 | +0.905 | 4.24 | 1.00 |
| Li4 | 1 | 0.959 0.355 0.004 | 3 | 2.089 | +0.911 | 4.15 | 1.00 |
| Er1 | 1 | 0.069 0.902 0.252 | 9 | 7.047 | +1.953 | 15.23 | 1.54 |
| Er2 | 1 | 0.926 0.077 0.738 | 9 | 7.055 | +1.945 | 15.23 | 1.54 |
| Er3 | 1 | 0.075 0.402 0.762 | 9 | 7.051 | +1.949 | 15.35 | 1.54 |
| Er4 | 1 | 0.933 0.580 0.247 | 9 | 7.050 | +1.950 | 15.12 | 1.53 |
| Al1 | 1 | 0.511 0.707 0.477 | 3 | 0.698 | +2.302 | 5.49 | 1.09 |
| Al2 | 1 | 0.493 0.263 0.519 | 3 | 0.698 | +2.302 | 5.53 | 1.10 |
| Al3 | 1 | 0.507 0.212 0.979 | 3 | 0.697 | +2.303 | 5.53 | 1.10 |
| Al4 | 1 | 0.486 0.768 0.023 | 3 | 0.698 | +2.302 | 5.49 | 1.09 |
| Pb1 | 1 | 0.787 0.479 0.512 | 16 | 14.772 | +1.228 | 24.74 | 1.81 |
| Pb2 | 1 | 0.210 0.481 0.491 | 16 | 14.772 | +1.228 | 25.20 | 1.82 |
| Pb3 | 1 | 0.791 0.988 0.014 | 16 | 14.780 | +1.220 | 24.96 | 1.81 |
| Pb4 | 1 | 0.218 0.994 0.991 | 16 | 14.761 | +1.239 | 24.81 | 1.81 |
| Br1 | 1 | 0.162 0.957 0.481 | 7 | 7.766 | -0.766 | 41.08 | 2.14 |
| Br2 | 1 | 0.048 0.902 0.741 | 7 | 7.693 | -0.693 | 40.34 | 2.13 |
| Br3 | 1 | 0.506 0.845 0.387 | 7 | 7.790 | -0.790 | 41.22 | 2.14 |
| Br4 | 1 | 0.722 0.713 0.569 | 7 | 7.745 | -0.745 | 39.88 | 2.12 |
| Br5 | 1 | 0.422 0.036 0.860 | 7 | 7.739 | -0.739 | 40.06 | 2.12 |
| Br6 | 1 | 0.987 0.336 0.518 | 7 | 7.613 | -0.613 | 37.72 | 2.08 |
| Br7 | 1 | 0.292 0.002 0.233 | 7 | 7.627 | -0.627 | 38.09 | 2.09 |
| Br8 | 1 | 0.153 0.200 0.739 | 7 | 7.673 | -0.673 | 39.16 | 2.11 |
| Br9 | 1 | 0.504 0.131 0.617 | 7 | 7.795 | -0.795 | 41.75 | 2.15 |
| Br10 | 1 | 0.280 0.258 0.433 | 7 | 7.711 | -0.711 | 40.53 | 2.13 |
| Br11 | 1 | 0.613 0.237 0.394 | 7 | 7.731 | -0.731 | 44.05 | 2.19 |
| Br12 | 1 | 0.017 0.642 0.486 | 7 | 7.688 | -0.688 | 37.05 | 2.07 |
| Br13 | 1 | 0.710 0.973 0.768 | 7 | 7.644 | -0.644 | 38.40 | 2.09 |
| Br14 | 1 | 0.846 0.781 0.273 | 7 | 7.713 | -0.713 | 38.27 | 2.09 |
| Br15 | 1 | 0.577 0.943 0.138 | 7 | 7.738 | -0.738 | 40.47 | 2.13 |
| Br16 | 1 | 0.836 0.017 0.517 | 7 | 7.700 | -0.700 | 42.27 | 2.16 |
| Br17 | 1 | 0.392 0.749 0.605 | 7 | 7.786 | -0.786 | 43.47 | 2.18 |
| Br18 | 1 | 0.946 0.074 0.253 | 7 | 7.621 | -0.621 | 41.00 | 2.14 |
| Br19 | 1 | 0.163 0.452 0.984 | 7 | 7.705 | -0.705 | 42.51 | 2.17 |
| Br20 | 1 | 0.047 0.401 0.240 | 7 | 7.683 | -0.683 | 40.58 | 2.13 |
| Br21 | 1 | 0.498 0.344 0.881 | 7 | 7.796 | -0.796 | 41.66 | 2.15 |
| Br22 | 1 | 0.720 0.219 0.067 | 7 | 7.745 | -0.745 | 40.00 | 2.12 |
| Br23 | 1 | 0.422 0.532 0.363 | 7 | 7.738 | -0.738 | 40.80 | 2.14 |
| Br24 | 1 | 0.984 0.838 0.016 | 7 | 7.623 | -0.623 | 37.95 | 2.08 |
| Br25 | 1 | 0.293 0.506 0.733 | 7 | 7.624 | -0.624 | 38.16 | 2.09 |
| Br26 | 1 | 0.157 0.704 0.240 | 7 | 7.674 | -0.674 | 39.30 | 2.11 |
| Br27 | 1 | 0.490 0.632 0.115 | 7 | 7.791 | -0.791 | 41.71 | 2.15 |
| Br28 | 1 | 0.278 0.764 0.929 | 7 | 7.716 | -0.716 | 40.80 | 2.14 |
| Br29 | 1 | 0.610 0.725 0.900 | 7 | 7.782 | -0.782 | 43.64 | 2.18 |
| Br30 | 1 | 0.012 0.141 0.983 | 7 | 7.681 | -0.681 | 36.45 | 2.06 |
| Br31 | 1 | 0.711 0.480 0.266 | 7 | 7.650 | -0.650 | 38.67 | 2.10 |
| Br32 | 1 | 0.845 0.281 0.774 | 7 | 7.716 | -0.716 | 38.24 | 2.09 |
| Br33 | 1 | 0.578 0.439 0.639 | 7 | 7.739 | -0.739 | 39.85 | 2.12 |
| Br34 | 1 | 0.842 0.526 0.020 | 7 | 7.761 | -0.761 | 41.01 | 2.14 |
| Br35 | 1 | 0.388 0.237 0.105 | 7 | 7.728 | -0.728 | 43.66 | 2.18 |
| Br36 | 1 | 0.944 0.570 0.750 | 7 | 7.630 | -0.630 | 40.99 | 2.14 |

For an error bar the charges were found again in r²SCAN with lighter settings: 500 eV, a 1×1×1 mesh, a grid of 160×180×180 points and no rVV10.

```
* Integrated atomic properties
# Integrable properties 1 to 4
# Id   cp   ncp   Name  Z   mult     Volume            Pop             Lap          electrons
  1    1    1      Li   3   --   2.88564083E+01  2.09451625E+00  9.56085415E-02  2.09496647E+00
  2    2    2      Li   3   --   2.84485416E+01  2.08861135E+00 -2.80125589E-02  2.08929593E+00
  3    3    3      Li   3   --   2.88501354E+01  2.09410718E+00 -6.08944015E-02  2.09499397E+00
  4    4    4      Li   3   --   2.82938558E+01  2.08926947E+00 -5.17340560E-01  2.08981838E+00
  5    5    5      Al   13  --   3.73133301E+01  1.06474011E+01  1.03267121E+00  7.01811811E-01
  6    6    6      Al   13  --   3.75574738E+01  1.04628507E+01  2.90859932E-01  7.01673665E-01
  7    7    7      Al   13  --   3.75400421E+01  1.13915451E+01  1.08069526E+00  7.00906578E-01
  8    8    8      Al   13  --   3.73009353E+01  1.07836934E+01  3.77762206E-01  7.02334974E-01
  9    9    9      Br   35  --   2.77066542E+02  3.49729648E+01 -1.47078391E+00  7.76661606E+00
  10   10   10     Br   35  --   2.72058096E+02  3.41285935E+01  6.92982620E-01  7.69455247E+00
  11   11   11     Br   35  --   2.77978483E+02  3.47770991E+01 -1.87130731E-01  7.78858129E+00
  12   12   12     Br   35  --   2.69071791E+02  3.43004798E+01 -4.14327784E-01  7.74442503E+00
  13   13   13     Br   35  --   2.70259634E+02  3.41825104E+01 -2.45801371E-01  7.73861899E+00
  14   14   14     Br   35  --   2.54592188E+02  3.44556371E+01 -7.49073557E-01  7.61632117E+00
  15   15   15     Br   35  --   2.57029515E+02  3.46305599E+01  3.61324124E-02  7.62666322E+00
  16   16   16     Br   35  --   2.64265296E+02  3.47253291E+01 -1.03297435E+00  7.67319421E+00
  17   17   17     Br   35  --   2.81598223E+02  3.44487206E+01 -5.84363785E-01  7.79405747E+00
  18   18   18     Br   35  --   2.73507547E+02  3.45652635E+01 -9.72015169E-01  7.71094583E+00
  19   19   19     Br   35  --   2.97264934E+02  3.58537627E+01  1.62354701E+00  7.73191431E+00
  20   20   20     Br   35  --   2.49937232E+02  3.41709542E+01 -3.96651691E-01  7.68977446E+00
  21   21   21     Br   35  --   2.59127640E+02  3.43049631E+01  3.54130146E-01  7.64457642E+00
  22   22   22     Br   35  --   2.58224607E+02  3.43357967E+01 -1.10286405E-02  7.71307912E+00
  23   23   23     Br   35  --   2.73071253E+02  3.48813289E+01 -4.30485110E-01  7.73757313E+00
  24   24   24     Br   35  --   2.85190416E+02  3.59704148E+01  3.70580500E+00  7.69998503E+00
  25   25   25     Br   35  --   2.93377613E+02  3.75779003E+01  8.96211780E-01  7.78611308E+00
  26   26   26     Br   35  --   2.76624385E+02  3.42275714E+01 -2.30259566E+00  7.62292727E+00
  27   27   27     Br   35  --   2.86803722E+02  3.53024449E+01  1.70576259E+00  7.70568621E+00
  28   28   28     Br   35  --   2.73641962E+02  3.47237665E+01 -4.01332753E-01  7.68373703E+00
  29   29   29     Br   35  --   2.80964429E+02  3.45656598E+01 -1.76175004E+00  7.79456722E+00
  30   30   30     Br   35  --   2.69968501E+02  3.60482024E+01 -2.00631323E+00  7.74502473E+00
  31   31   31     Br   35  --   2.75318393E+02  3.42389604E+01 -1.87847823E-01  7.73783338E+00
  32   32   32     Br   35  --   2.56128978E+02  3.45558414E+01 -6.30342863E-01  7.62520349E+00
  33   33   33     Br   35  --   2.57444057E+02  4.64758275E+01  1.22869998E+00  7.62389034E+00
  34   34   34     Br   35  --   2.65168946E+02  3.44930336E+01 -9.36169007E-01  7.67374601E+00
  35   35   35     Br   35  --   2.81370827E+02  3.43725118E+01  7.21569479E-01  7.78934338E+00
  36   36   36     Br   35  --   2.75333750E+02  3.41687296E+01 -2.32700911E+00  7.71507470E+00
  37   37   37     Br   35  --   2.94479993E+02  3.43285747E+01  1.81322020E-01  7.78200409E+00
  38   38   38     Br   35  --   2.45967027E+02  3.47954310E+01  2.35570423E+00  7.68363389E+00
  39   39   39     Br   35  --   2.60881187E+02  3.43725645E+01 -2.39638516E-01  7.65018890E+00
  40   40   40     Br   35  --   2.58017908E+02  3.44075381E+01  1.51169932E+00  7.71546677E+00
  41   41   41     Br   35  --   2.68902406E+02  3.48040605E+01 -1.00417823E+00  7.73892173E+00
  42   42   42     Br   35  --   2.76612420E+02  3.46651515E+01  1.92591026E-01  7.76047855E+00
  43   43   43     Br   35  --   2.94654575E+02  3.73201784E+01 -3.73966306E-02  7.72928174E+00
  44   44   44     Br   35  --   2.76523296E+02  3.53267382E+01  3.87591116E-02  7.63171723E+00
  45   45   45     Er   68  --   1.02921477E+02  6.32164917E+01  8.68058468E-01  7.04592494E+00
  46   46   46     Er   68  --   1.02911233E+02  7.55392316E+01 -3.62918346E+00  7.05356298E+00
  47   47   47     Er   68  --   1.03670785E+02  6.44720178E+01  6.68976475E-01  7.05028409E+00
  48   48   48     Er   68  --   1.02138503E+02  6.11722416E+01  2.56907987E-01  7.04897526E+00
  49   49   49     Pb   82  --   1.66862668E+02  8.38993649E+01  1.23683668E+00  1.47657065E+01
  50   50   50     Pb   82  --   1.69998549E+02  7.45809402E+01  8.91855942E-01  1.47660789E+01
  51   51   51     Pb   82  --   1.68353186E+02  7.44879616E+01  3.88036733E-01  1.47737583E+01
  52   52   52     Pb   82  --   1.67273341E+02  7.71837996E+01  1.31454772E-01  1.47541904E+01
------------------------------------------------------------------------------------------------
  Sum                            1.11367182E+04  1.89167911E+03 -5.71069303E-11  3.76000001E+02
```

critic2 took 13.8 s, reading the grids included, with 16 threads (Intel(R) Xeon(R) Processor).

Then they were found with those settings in the hybrid HSE06.

```
       N       E                     dE             d eps       ncg     rms          rms(c)
DAV:   1    -0.229681805901E+03   -0.22968E+03   -0.14766E+01   720   0.216E+01    0.119E+01
DAV:   2    -0.229598417475E+03    0.83388E-01   -0.44271E-01   720   0.251E+00    0.104E+01
DAV:   3    -0.229496565700E+03    0.10185E+00   -0.13627E-01   660   0.206E+00    0.818E+00
DAV:   4    -0.229462087655E+03    0.34478E-01   -0.55926E-02   660   0.129E+00    0.628E+00
DAV:   5    -0.229450550887E+03    0.11537E-01   -0.18528E-02   660   0.754E-01    0.468E+00
DAV:   6    -0.229446388792E+03    0.41621E-02   -0.57179E-03   540   0.440E-01    0.346E+00
DAV:   7    -0.229444796696E+03    0.15921E-02   -0.22393E-03   540   0.262E-01    0.254E+00
DAV:   8    -0.229444174490E+03    0.62221E-03   -0.89298E-04   480   0.177E-01    0.189E+00
DAV:   9    -0.229443926497E+03    0.24799E-03   -0.49813E-04   420   0.123E-01    0.140E+00
DAV:  10    -0.229443825398E+03    0.10110E-03   -0.27259E-04   420   0.107E-01    0.104E+00
DAV:  11    -0.229443790694E+03    0.34705E-04   -0.20345E-04   420   0.797E-02    0.773E-01
DAV:  12    -0.229443786314E+03    0.43793E-05   -0.15624E-04   420   0.782E-02    0.574E-01
DAV:  13    -0.229443789389E+03   -0.30750E-05   -0.97240E-05   420   0.659E-02    0.425E-01
DAV:  14    -0.229443795283E+03   -0.58932E-05   -0.61048E-05   420   0.605E-02
   1 F= -.22944380E+03 E0= -.22944380E+03  d E =-.142562E-80
```

```
* Integrated atomic properties
# Integrable properties 1 to 4
# Id   cp   ncp   Name  Z   mult     Volume            Pop             Lap          electrons
  1    1    1      Li   3   --   2.93321989E+01  2.10126603E+00  1.08391601E-01  2.10149587E+00
  2    2    2      Li   3   --   2.88977665E+01  2.09564067E+00 -5.81968335E-02  2.09605207E+00
  3    3    3      Li   3   --   2.93193478E+01  2.10085190E+00 -3.71738331E-02  2.10152132E+00
  4    4    4      Li   3   --   2.87363173E+01  2.09619267E+00 -5.24799396E-01  2.09648405E+00
  5    5    5      Al   13  --   3.81584691E+01  1.06715303E+01  1.01195777E+00  7.25328161E-01
  6    6    6      Al   13  --   3.84122839E+01  1.04871010E+01  3.31606469E-01  7.25285865E-01
  7    7    7      Al   13  --   3.83939966E+01  1.14158239E+01  1.10448413E+00  7.24512773E-01
  8    8    8      Al   13  --   3.81482453E+01  1.08078342E+01  3.93684391E-01  7.25845952E-01
  9    9    9      Br   35  --   2.76704562E+02  3.49711941E+01 -1.46663953E+00  7.76417716E+00
  10   10   10     Br   35  --   2.72246763E+02  3.41333959E+01  6.83093185E-01  7.69928786E+00
  11   11   11     Br   35  --   2.77565346E+02  3.47691017E+01 -8.80226583E-02  7.78061589E+00
  12   12   12     Br   35  --   2.69059812E+02  3.42986101E+01 -5.13903706E-01  7.74269295E+00
  13   13   13     Br   35  --   2.70479392E+02  3.41815515E+01 -2.15895755E-01  7.73805687E+00
  14   14   14     Br   35  --   2.55246568E+02  3.44662571E+01 -7.39068470E-01  7.62684359E+00
  15   15   15     Br   35  --   2.57473226E+02  3.46382488E+01  1.39885918E-02  7.63448160E+00
  16   16   16     Br   35  --   2.64387752E+02  3.47272242E+01 -1.01364763E+00  7.67495205E+00
  17   17   17     Br   35  --   2.81090072E+02  3.44411329E+01 -6.39344351E-01  7.78648773E+00
  18   18   18     Br   35  --   2.73627812E+02  3.45646249E+01 -1.11440617E+00  7.71078237E+00
  19   19   19     Br   35  --   2.97470812E+02  3.58519285E+01  1.78353360E+00  7.73098732E+00
  20   20   20     Br   35  --   2.50362518E+02  3.41782390E+01 -2.97288380E-01  7.69671555E+00
  21   21   21     Br   35  --   2.59557740E+02  3.43125760E+01  3.22587464E-01  7.65220167E+00
  22   22   22     Br   35  --   2.58260727E+02  3.43360596E+01 -2.34836521E-02  7.71288413E+00
  23   23   23     Br   35  --   2.73217965E+02  3.48800857E+01 -3.78788267E-01  7.73690696E+00
  24   24   24     Br   35  --   2.85077318E+02  3.59722338E+01  3.64848116E+00  7.70138497E+00
  25   25   25     Br   35  --   2.93376465E+02  3.75737616E+01  1.13945927E+00  7.78237900E+00
  26   26   26     Br   35  --   2.76983292E+02  3.42351445E+01 -2.27565889E+00  7.63067184E+00
  27   27   27     Br   35  --   2.86688306E+02  3.53041611E+01  1.44841565E+00  7.70706195E+00
  28   28   28     Br   35  --   2.73857116E+02  3.47289792E+01 -3.00488899E-01  7.68889212E+00
  29   29   29     Br   35  --   2.80466606E+02  3.45578308E+01 -1.77964743E+00  7.78673564E+00
  30   30   30     Br   35  --   2.69984389E+02  3.60464905E+01 -2.09628877E+00  7.74348719E+00
  31   31   31     Br   35  --   2.75479345E+02  3.42376304E+01 -9.94185180E-01  7.73700611E+00
  32   32   32     Br   35  --   2.56745656E+02  3.45658670E+01 -6.36049869E-01  7.63508960E+00
  33   33   33     Br   35  --   2.57885703E+02  4.64835366E+01  1.39048366E+00  7.63178127E+00
  34   34   34     Br   35  --   2.65318107E+02  3.44950076E+01 -8.86533012E-01  7.67547691E+00
  35   35   35     Br   35  --   2.80939444E+02  3.43645522E+01  6.91463042E-01  7.78148457E+00
  36   36   36     Br   35  --   2.75429196E+02  3.41678266E+01 -2.39224100E+00  7.71468056E+00
  37   37   37     Br   35  --   2.94513632E+02  3.43248557E+01  8.23010368E-02  7.77883332E+00
  38   38   38     Br   35  --   2.46393029E+02  3.48030335E+01  2.32789112E+00  7.69093487E+00
  39   39   39     Br   35  --   2.61312298E+02  3.43799578E+01 -7.82965242E-01  7.65758125E+00
  40   40   40     Br   35  --   2.58025217E+02  3.44076006E+01  1.60672618E+00  7.71516736E+00
  41   41   41     Br   35  --   2.69101167E+02  3.48031458E+01 -1.23623992E+00  7.73840700E+00
  42   42   42     Br   35  --   2.76259540E+02  3.46636976E+01  3.27191254E-01  7.75833896E+00
  43   43   43     Br   35  --   2.94869996E+02  3.73182491E+01  1.11422220E-01  7.72818151E+00
  44   44   44     Br   35  --   2.76868647E+02  3.53341265E+01  1.42683018E-01  7.63926684E+00
  45   45   45     Er   68  --   1.02985348E+02  6.32091871E+01  8.33331519E-01  7.03861703E+00
  46   46   46     Er   68  --   1.02969529E+02  7.55314465E+01 -3.58877699E+00  7.04592523E+00
  47   47   47     Er   68  --   1.03721264E+02  6.44643047E+01  5.99988639E-01  7.04257632E+00
  48   48   48     Er   68  --   1.02213777E+02  6.11651761E+01  2.92661421E-01  7.04183286E+00
  49   49   49     Pb   82  --   1.64503994E+02  8.38643588E+01  2.21540425E+00  1.47314492E+01
  50   50   50     Pb   82  --   1.67655735E+02  7.45470930E+01  1.24747880E+00  1.47322588E+01
  51   51   51     Pb   82  --   1.66013543E+02  7.44539319E+01  4.38902949E-01  1.47397526E+01
  52   52   52     Pb   82  --   1.64930884E+02  7.71494839E+01 -2.17878562E-01  1.47201463E+01
------------------------------------------------------------------------------------------------
  Sum                            1.11367182E+04  1.89167914E+03 -1.99691375E-11  3.76000001E+02
```

The error bar is the root of the sum of the squares of the two changes in each element's mean. It covers the settings and the choice between these two functionals, and not the choice of how to divide space.

| Element | First run (e) | Lighter settings (e) | HSE06 (e) | ± |
| --- | --- | --- | --- | --- |
| Li | +0.908 | +0.908 | +0.901 | 0.007 |
| Er | +1.949 | +1.950 | +1.958 | 0.008 |
| Al | +2.302 | +2.298 | +2.275 | 0.024 |
| Pb | +1.229 | +1.235 | +1.269 | 0.035 |
| Br | -0.710 | -0.710 | -0.711 | 0.001 |

Hirshfeld's rule divides space otherwise. It shares the density at each point among the atoms in proportion to their free, neutral densities, and usually gives smaller charges. Here it was applied to the smooth valence density of the first run.

```
* Integrated atomic properties
# Integrable properties 1 to 4
# Id   cp   ncp   Name  Z   mult     Volume            Pop             Lap          electrons
  1    1    1      Li   3   --   1.47079252E+02  2.89349305E+00  1.66779108E+00  2.86350293E+00
  2    2    2      Li   3   --   1.27559158E+02  2.91576273E+00  1.75012540E+00  2.88356367E+00
  3    3    3      Li   3   --   1.47373344E+02  2.89351454E+00  1.66427360E+00  2.86417745E+00
  4    4    4      Li   3   --   1.28221577E+02  2.91600450E+00  1.74689875E+00  2.88498569E+00
  5    5    5      Al   13  --   1.74015379E+02  1.28614701E+01  2.78851578E+00  2.72652246E+00
  6    6    6      Al   13  --   1.79973005E+02  1.27327762E+01  2.85747715E+00  2.72666890E+00
  7    7    7      Al   13  --   1.78332735E+02  1.26327137E+01  2.83152923E+00  2.72198278E+00
  8    8    8      Al   13  --   1.75977315E+02  1.27287371E+01  2.79582207E+00  2.73074401E+00
  9    9    9      Br   35  --   2.13811239E+02  3.51386205E+01 -1.10320336E+00  7.18085015E+00
  10   10   10     Br   35  --   2.21171739E+02  3.76381377E+01 -9.58881430E-01  7.19275709E+00
  11   11   11     Br   35  --   2.22592415E+02  3.37918019E+01 -1.03317466E+00  7.10082597E+00
  12   12   12     Br   35  --   2.13713339E+02  3.49312050E+01 -1.08207996E+00  7.08194198E+00
  13   13   13     Br   35  --   2.19580646E+02  3.67799018E+01 -1.00464583E+00  7.10606695E+00
  14   14   14     Br   35  --   2.13952457E+02  3.39288111E+01 -8.73564914E-01  7.14793690E+00
  15   15   15     Br   35  --   2.12246002E+02  3.46758764E+01 -8.22767913E-01  7.17797894E+00
  16   16   16     Br   35  --   2.18160714E+02  3.38251517E+01 -8.96369299E-01  7.17167270E+00
  17   17   17     Br   35  --   2.19865340E+02  3.39142735E+01 -1.06884708E+00  7.11407676E+00
  18   18   18     Br   35  --   2.24304872E+02  3.38462048E+01 -9.57087304E-01  7.09102324E+00
  19   19   19     Br   35  --   2.48001421E+02  3.52524952E+01 -9.09825019E-01  7.11633728E+00
  20   20   20     Br   35  --   1.99464973E+02  3.48475763E+01 -1.06884780E+00  7.14783697E+00
  21   21   21     Br   35  --   2.13164392E+02  3.65801401E+01 -8.34809281E-01  7.19917538E+00
  22   22   22     Br   35  --   2.05795123E+02  3.39443530E+01 -1.08080368E+00  7.13518278E+00
  23   23   23     Br   35  --   2.26439438E+02  3.54069890E+01 -9.59731664E-01  7.10830114E+00
  24   24   24     Br   35  --   2.34651446E+02  3.39912497E+01 -8.46169374E-01  7.21405550E+00
  25   25   25     Br   35  --   2.31827259E+02  3.37217884E+01 -1.09377800E+00  7.09903311E+00
  26   26   26     Br   35  --   2.35256038E+02  3.42044007E+01 -7.45652936E-01  7.19856654E+00
  27   27   27     Br   35  --   2.35093933E+02  3.38188975E+01 -8.50689512E-01  7.21951445E+00
  28   28   28     Br   35  --   2.23086563E+02  3.49521246E+01 -9.37361597E-01  7.18485850E+00
  29   29   29     Br   35  --   2.18720595E+02  3.37627222E+01 -1.07437243E+00  7.10891070E+00
  30   30   30     Br   35  --   2.14045962E+02  3.47980552E+01 -1.08320319E+00  7.08546444E+00
  31   31   31     Br   35  --   2.28171316E+02  3.47772931E+01 -9.54072179E-01  7.10863037E+00
  32   32   32     Br   35  --   2.14582323E+02  3.48273202E+01 -8.76003995E-01  7.15440826E+00
  33   33   33     Br   35  --   2.12508812E+02  3.50113594E+01 -8.20537195E-01  7.17843766E+00
  34   34   34     Br   35  --   2.18024187E+02  4.47115159E+01 -9.75349728E-01  7.16309845E+00
  35   35   35     Br   35  --   2.25079273E+02  3.42979470E+01 -1.02992600E+00  7.10406405E+00
  36   36   36     Br   35  --   2.26300555E+02  3.38548944E+01 -9.49848530E-01  7.09287842E+00
  37   37   37     Br   35  --   2.33838613E+02  3.38857507E+01 -1.08586544E+00  7.09897461E+00
  38   38   38     Br   35  --   1.97039344E+02  3.37741299E+01 -1.06962643E+00  7.14193418E+00
  39   39   39     Br   35  --   2.13961798E+02  3.37680261E+01 -8.38699805E-01  7.19717643E+00
  40   40   40     Br   35  --   2.06210966E+02  3.42610868E+01 -1.06851247E+00  7.14144480E+00
  41   41   41     Br   35  --   2.19282953E+02  4.06743309E+01 -1.01455077E+00  7.10900961E+00
  42   42   42     Br   35  --   2.13939126E+02  3.40145000E+01 -1.08986621E+00  7.17538165E+00
  43   43   43     Br   35  --   2.44951156E+02  3.37593651E+01 -9.14077006E-01  7.11068169E+00
  44   44   44     Br   35  --   2.33706788E+02  3.78597046E+01 -7.70625568E-01  7.20605694E+00
  45   45   45     Er   68  --   2.31248442E+02  6.50927467E+01  2.62142620E+00  8.54400727E+00
  46   46   46     Er   68  --   2.31091540E+02  6.48581034E+01  2.59174613E+00  8.55341364E+00
  47   47   47     Er   68  --   2.36669560E+02  6.54541962E+01  2.62494470E+00  8.55231073E+00
  48   48   48     Er   68  --   2.25898332E+02  6.52424136E+01  2.57382564E+00  8.54520573E+00
  49   49   49     Pb   82  --   2.48440415E+02  7.74398372E+01  1.57031776E+00  1.55663189E+01
  50   50   50     Pb   82  --   2.52972910E+02  8.12970751E+01  1.54328524E+00  1.55534014E+01
  51   51   51     Pb   82  --   2.50050880E+02  8.20271539E+01  1.54797114E+00  1.55697456E+01
  52   52   52     Pb   82  --   2.49271270E+02  8.16303724E+01  1.56747770E+00  1.55489034E+01
------------------------------------------------------------------------------------------------
  Sum                            1.11367182E+04  1.90884437E+03  2.98125080E-10  3.75999999E+02
```

critic2 took 29.2 s, reading the grids included, with 16 threads (AMD EPYC).

| Element | Valence | Mean N | Hirshfeld charge (e) | Bader charge (e) |
| --- | --- | --- | --- | --- |
| Li | 3 | 2.874 | +0.126 | +0.908 |
| Er | 9 | 8.549 | +0.451 | +1.949 |
| Al | 3 | 2.726 | +0.274 | +2.302 |
| Pb | 16 | 15.560 | +0.440 | +1.229 |
| Br | 7 | 7.143 | -0.143 | -0.710 |

The nominal charges are oxidation states that were assumed with the composition, and not calculated, so they need not be this structure's. Against them the mean Bader charges are Li +0.91 for +1 (91%), Er +1.95 for +3 (65%), Al +2.30 for +3 (77%), Pb +1.23 for +2 (61%) and Br -0.71 for -1 (71%).

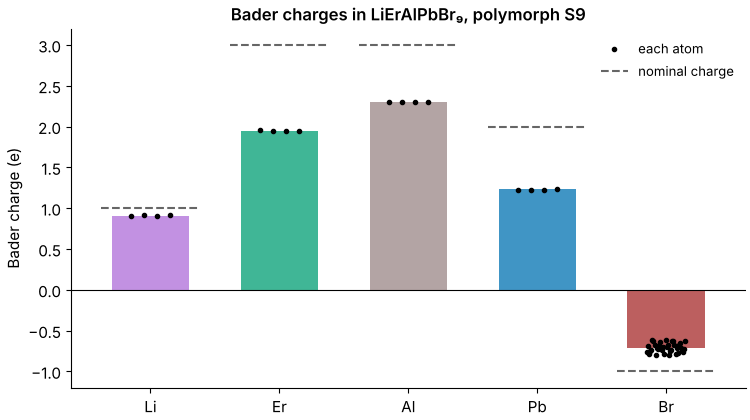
The Bader charge of each atom (dots) and each element's mean (bars), with the assumed nominal charges (dashed).

Neighbours are pairs with no third atom in the sphere that they span, and within 1.2 times either atom's nearest distance, with each distance scaled by the two covalent radii. A contact with under a fifth of the density of the densest one between the same elements is left out, as is one whose line dips twice. Along each pair's straight line the density of all electrons was interpolated, and its least value found. That lies close to the bond critical point of an unbent bond. It is low where closed shells touch, and higher where electrons are shared. Its place divides the distance into two radii.

| Pair | Distance (Å) | In the cell | Least density (e/Å³) | First radius (Å) | Second radius (Å) |
| --- | --- | --- | --- | --- | --- |
| Al1–Br3 | 2.291 | 1 | 0.436 | 0.82 | 1.47 |
| Al4–Br27 | 2.294 | 1 | 0.433 | 0.83 | 1.47 |
| Al3–Br21 | 2.295 | 1 | 0.428 | 0.83 | 1.47 |
| Al2–Br9 | 2.297 | 1 | 0.426 | 0.83 | 1.47 |
| Al2–Br11 | 2.301 | 1 | 0.426 | 0.83 | 1.47 |
| Al3–Br35 | 2.301 | 1 | 0.426 | 0.83 | 1.47 |
| Al1–Br23 | 2.305 | 1 | 0.423 | 0.83 | 1.48 |
| Al4–Br15 | 2.308 | 1 | 0.420 | 0.83 | 1.48 |
| Al4–Br28 | 2.317 | 1 | 0.411 | 0.83 | 1.48 |
| Al3–Br5 | 2.325 | 1 | 0.406 | 0.84 | 1.49 |
| Al1–Br4 | 2.326 | 1 | 0.404 | 0.84 | 1.49 |
| Al2–Br33 | 2.327 | 1 | 0.404 | 0.84 | 1.49 |
| Al2–Br10 | 2.331 | 1 | 0.399 | 0.84 | 1.49 |
| Al4–Br29 | 2.333 | 1 | 0.399 | 0.84 | 1.49 |
| Al1–Br17 | 2.334 | 1 | 0.398 | 0.84 | 1.49 |
| Al3–Br22 | 2.335 | 1 | 0.396 | 0.84 | 1.49 |
| Er2–Br16 | 2.642 | 1 | 0.407 | 1.27 | 1.37 |
| Er3–Br19 | 2.655 | 1 | 0.397 | 1.25 | 1.41 |
| Er4–Br31 | 2.706 | 1 | 0.357 | 1.27 | 1.43 |
| Er1–Br7 | 2.711 | 1 | 0.351 | 1.27 | 1.44 |
| Er1–Br18 | 2.715 | 1 | 0.350 | 1.30 | 1.41 |
| Er4–Br34 | 2.721 | 1 | 0.344 | 1.28 | 1.44 |
| Er2–Br13 | 2.724 | 1 | 0.340 | 1.28 | 1.44 |
| Er4–Br20 | 2.726 | 1 | 0.341 | 1.28 | 1.44 |
| Er3–Br36 | 2.729 | 1 | 0.339 | 1.28 | 1.45 |
| Er3–Br25 | 2.730 | 1 | 0.336 | 1.28 | 1.45 |
| Er1–Br1 | 2.738 | 1 | 0.332 | 1.29 | 1.45 |
| Er2–Br2 | 2.742 | 1 | 0.329 | 1.29 | 1.45 |
| Er4–Br26 | 2.775 | 1 | 0.307 | 1.30 | 1.47 |
| Er2–Br8 | 2.780 | 1 | 0.303 | 1.31 | 1.47 |
| Er3–Br8 | 2.786 | 1 | 0.300 | 1.31 | 1.48 |
| Er1–Br26 | 2.794 | 1 | 0.296 | 1.31 | 1.48 |
| Er2–Br32 | 2.813 | 1 | 0.282 | 1.32 | 1.49 |
| Er4–Br14 | 2.815 | 1 | 0.282 | 1.32 | 1.49 |
| Er1–Br24 | 2.816 | 1 | 0.282 | 1.32 | 1.49 |
| Er1–Br14 | 2.833 | 1 | 0.270 | 1.33 | 1.50 |
| Er4–Br12 | 2.837 | 1 | 0.270 | 1.33 | 1.50 |
| Er3–Br32 | 2.844 | 1 | 0.263 | 1.34 | 1.51 |
| Er3–Br6 | 2.902 | 1 | 0.236 | 1.36 | 1.54 |
| Er2–Br30 | 2.920 | 1 | 0.226 | 1.37 | 1.55 |
| Pb2–Br25 | 2.921 | 1 | 0.257 | 1.40 | 1.52 |
| Pb4–Br7 | 2.954 | 1 | 0.240 | 1.42 | 1.54 |
| Pb3–Br18 | 2.983 | 1 | 0.230 | 1.43 | 1.55 |
| Pb1–Br36 | 2.985 | 1 | 0.230 | 1.43 | 1.55 |
| Pb3–Br13 | 2.985 | 1 | 0.228 | 1.46 | 1.52 |
| Pb2–Br10 | 3.012 | 1 | 0.212 | 1.45 | 1.57 |
| Pb2–Br6 | 3.012 | 1 | 0.216 | 1.45 | 1.57 |
| Pb3–Br24 | 3.031 | 1 | 0.209 | 1.45 | 1.58 |
| Pb1–Br31 | 3.038 | 1 | 0.206 | 1.49 | 1.55 |
| Pb1–Br6 | 3.041 | 1 | 0.205 | 1.46 | 1.58 |
| Pb4–Br28 | 3.047 | 1 | 0.200 | 1.46 | 1.58 |
| Pb3–Br30 | 3.072 | 1 | 0.190 | 1.47 | 1.60 |
| Pb3–Br22 | 3.100 | 1 | 0.179 | 1.49 | 1.61 |
| Pb1–Br4 | 3.106 | 1 | 0.177 | 1.49 | 1.62 |
| Pb4–Br30 | 3.117 | 1 | 0.174 | 1.53 | 1.59 |
| Pb2–Br20 | 3.132 | 1 | 0.169 | 1.53 | 1.60 |
| Pb2–Br12 | 3.139 | 1 | 0.167 | 1.54 | 1.60 |
| Pb4–Br2 | 3.148 | 1 | 0.164 | 1.54 | 1.61 |
| Pb4–Br24 | 3.156 | 1 | 0.163 | 1.51 | 1.64 |
| Pb1–Br33 | 3.159 | 1 | 0.163 | 1.52 | 1.64 |
| Pb4–Br5 | 3.166 | 1 | 0.162 | 1.52 | 1.65 |
| Pb1–Br12 | 3.193 | 1 | 0.150 | 1.53 | 1.66 |
| Pb3–Br15 | 3.199 | 1 | 0.152 | 1.57 | 1.63 |
| Pb4–Br35 | 3.211 | 1 | 0.148 | 1.54 | 1.67 |
| Pb1–Br11 | 3.220 | 1 | 0.146 | 1.55 | 1.67 |
| Pb2–Br23 | 3.225 | 1 | 0.145 | 1.58 | 1.64 |
| Pb3–Br29 | 3.451 | 1 | 0.092 | 1.69 | 1.76 |
| Pb2–Br17 | 3.499 | 1 | 0.084 | 1.71 | 1.78 |
| Li1–Br1 | 2.493 | 1 | 0.117 | 0.80 | 1.70 |
| Li3–Br34 | 2.499 | 1 | 0.115 | 0.80 | 1.70 |
| Li4–Br19 | 2.518 | 1 | 0.115 | 0.81 | 1.71 |
| Li3–Br27 | 2.545 | 1 | 0.106 | 0.81 | 1.73 |
| Li2–Br16 | 2.552 | 1 | 0.106 | 0.82 | 1.74 |
| Li1–Br3 | 2.553 | 1 | 0.104 | 0.82 | 1.74 |
| Li3–Br21 | 2.558 | 1 | 0.098 | 0.82 | 1.74 |
| Li1–Br9 | 2.581 | 1 | 0.092 | 0.83 | 1.76 |
| Li2–Br1 | 2.608 | 1 | 0.088 | 0.83 | 1.77 |
| Li4–Br34 | 2.665 | 1 | 0.077 | 0.85 | 1.81 |
| Li1–Br17 | 2.728 | 1 | 0.068 | 0.87 | 1.86 |
| Li2–Br2 | 2.774 | 1 | 0.060 | 0.89 | 1.89 |
| Li4–Br32 | 2.781 | 1 | 0.061 | 0.89 | 1.89 |
| Li3–Br29 | 2.783 | 1 | 0.060 | 0.89 | 1.89 |
| Li4–Br30 | 2.806 | 1 | 0.054 | 0.90 | 1.91 |
| Li4–Br20 | 2.826 | 1 | 0.053 | 0.90 | 1.92 |
| Li2–Br14 | 2.849 | 1 | 0.051 | 0.91 | 1.94 |
| Li2–Br12 | 2.862 | 1 | 0.048 | 0.92 | 1.95 |
| Li2–Er2 | 3.657 | 1 | 0.053 | 0.99 | 2.67 |

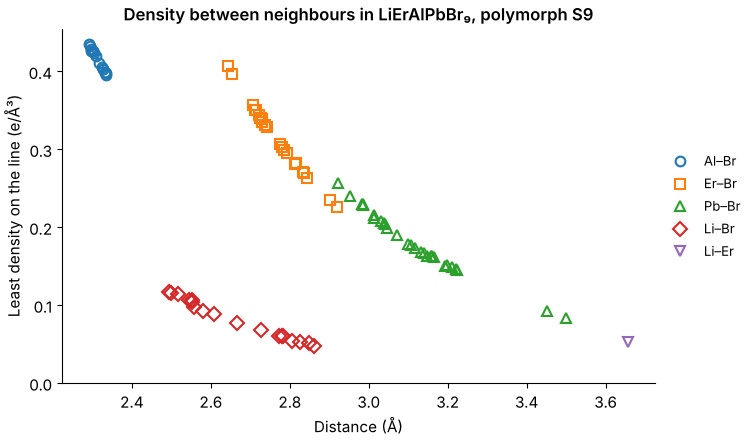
The least electron density on the straight line between each pair of neighbours, against their distance.

This is the density in e/Å³ along the densest contact of each pair of elements, against the share of the way from the first atom to the second.

| Share | Al–Br, 2.29 Å | Er–Br, 2.64 Å | Pb–Br, 2.92 Å | Li–Br, 2.49 Å | Li–Er, 3.66 Å |
| --- | --- | --- | --- | --- | --- |
| 0.15 | 12.4 | 28.9 | 20.2 | 1.82 | 0.361 |
| 0.20 | 3.8 | 8.9 | 8.22 | 0.576 | 0.0923 |
| 0.25 | 1.25 | 4.12 | 3.21 | 0.215 | 0.0549 |
| 0.30 | 0.576 | 2.02 | 1.35 | 0.123 | 0.0552 |
| 0.35 | 0.439 | 1 | 0.655 | 0.122 | 0.0618 |
| 0.40 | 0.458 | 0.569 | 0.377 | 0.158 | 0.0691 |
| 0.45 | 0.531 | 0.421 | 0.273 | 0.222 | 0.0755 |
| 0.50 | 0.64 | 0.418 | 0.26 | 0.319 | 0.0811 |
| 0.55 | 0.793 | 0.503 | 0.31 | 0.463 | 0.0882 |
| 0.60 | 0.995 | 0.665 | 0.425 | 0.675 | 0.105 |
| 0.65 | 1.26 | 0.913 | 0.629 | 0.969 | 0.162 |
| 0.70 | 1.68 | 1.26 | 0.941 | 1.38 | 0.355 |
| 0.75 | 2.84 | 1.86 | 1.42 | 2.17 | 0.979 |
| 0.80 | 7.87 | 3.98 | 2.64 | 5.22 | 2.78 |
| 0.85 | 30.6 | 16.2 | 9.88 | 21.2 | 7.82 |

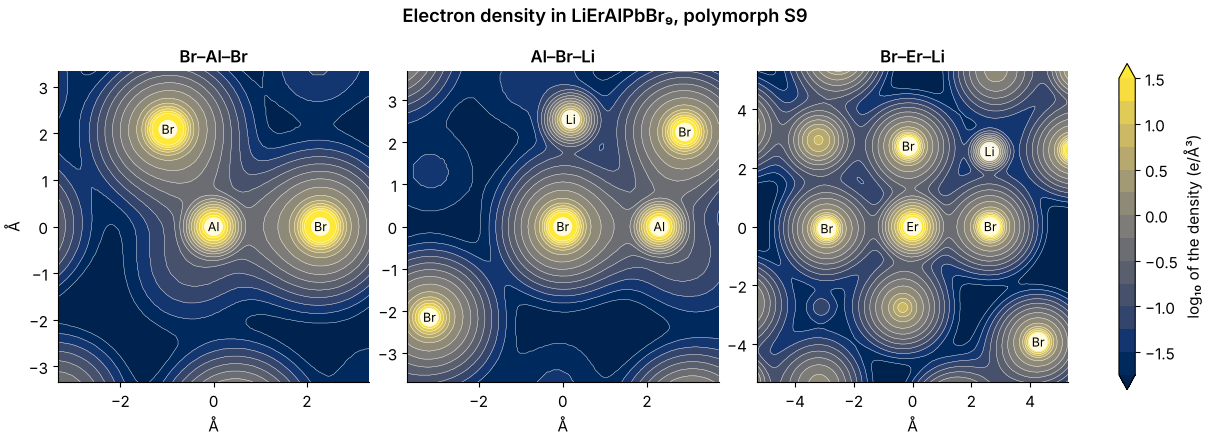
The density of all electrons in planes through Br–Al–Br, Al–Br–Li and Br–Er–Li, with contours a quarter of a decade apart. Atoms within 0.35 Å of a plane are labelled.

The electron localisation function, ELF, is near 1 where electrons pair, 0.5 in a uniform gas, and near 0 between closed shells. It was found from the smooth valence orbitals on a grid of 70×80×80 points, so it is only qualitative near a nucleus, and means nothing inside the cores. These are its values along the same lines.

| Share | Al–Br | Er–Br | Pb–Br | Li–Br | Li–Er |
| --- | --- | --- | --- | --- | --- |
| 0.25 | 0.53 | 0.27 | 0.23 | 0.10 | 0.01 |
| 0.30 | 0.72 | 0.31 | 0.37 | 0.00 | 0.05 |
| 0.35 | 0.81 | 0.28 | 0.40 | 0.10 | 0.10 |
| 0.40 | 0.85 | 0.25 | 0.27 | 0.38 | 0.11 |
| 0.45 | 0.87 | 0.28 | 0.20 | 0.74 | 0.11 |
| 0.50 | 0.87 | 0.46 | 0.28 | 0.85 | 0.11 |
| 0.55 | 0.87 | 0.68 | 0.50 | 0.87 | 0.08 |
| 0.60 | 0.86 | 0.81 | 0.72 | 0.89 | 0.05 |
| 0.65 | 0.85 | 0.85 | 0.82 | 0.89 | 0.06 |
| 0.70 | 0.81 | 0.86 | 0.86 | 0.89 | 0.15 |
| 0.75 | 0.75 | 0.83 | 0.85 | 0.86 | 0.30 |

| Pair | Mean ELF where the density is least |
| --- | --- |
| Al–Br | 0.83 |
| Er–Br | 0.28 |
| Pb–Br | 0.18 |
| Li–Br | 0.02 |
| Li–Er | 0.03 |

Only the outer shell of Al counts in this ELF, which raises it beside that element even where a bond is ionic. A high value there doesn't show covalent bonding.

Its maxima above 0.6 that lie over 0.45 Å from every nucleus mark bonding pairs, lone pairs, or the closed outer shell of an anion or a cation. One this close to a heavy atom can lie inside its core. In a void with almost no density the function is unreliable. Those over 0.5 Å beyond the nearest atom's covalent radius aren't listed. This is the highest beside each site.

| Nearest site | ELF | Fractional position | Distance (Å) | Next nearest | Its distance (Å) |
| --- | --- | --- | --- | --- | --- |
| Br10 | 0.91 | 0.229 0.212 0.450 | 0.85 | Al2 | 2.78 |
| Br22 | 0.91 | 0.729 0.238 0.138 | 0.85 | Al3 | 2.71 |
| Br28 | 0.91 | 0.229 0.725 0.950 | 0.83 | Al4 | 2.72 |
| Br4 | 0.91 | 0.729 0.725 0.638 | 0.83 | Al1 | 2.70 |
| Br21 | 0.91 | 0.429 0.338 0.838 | 0.81 | Al3 | 2.71 |
| Br27 | 0.91 | 0.414 0.600 0.112 | 0.86 | Al4 | 2.75 |
| Br29 | 0.91 | 0.571 0.725 0.838 | 0.81 | Al4 | 2.70 |
| Br17 | 0.91 | 0.429 0.762 0.675 | 0.85 | Al1 | 2.85 |
| Br15 | 0.91 | 0.614 0.938 0.200 | 0.82 | Al4 | 2.69 |
| Br3 | 0.91 | 0.571 0.875 0.375 | 0.83 | Al1 | 2.81 |
| Br23 | 0.91 | 0.386 0.538 0.300 | 0.82 | Al1 | 2.68 |
| Br9 | 0.91 | 0.571 0.138 0.662 | 0.81 | Al2 | 2.74 |
| Br33 | 0.91 | 0.614 0.438 0.700 | 0.79 | Al2 | 2.73 |
| Br35 | 0.91 | 0.429 0.225 0.162 | 0.82 | Al3 | 2.66 |
| Br11 | 0.91 | 0.657 0.188 0.400 | 0.85 | Al2 | 2.76 |
| Br5 | 0.91 | 0.371 0.038 0.800 | 0.83 | Al3 | 2.75 |
| Br6 | 0.91 | 0.971 0.275 0.475 | 0.81 | Br18 | 3.28 |
| Br24 | 0.91 | 0.957 0.775 0.975 | 0.82 | Br36 | 3.36 |
| Br32 | 0.91 | 0.771 0.288 0.750 | 0.82 | Br9 | 3.18 |
| Br1 | 0.91 | 0.171 0.025 0.512 | 0.85 | Li1 | 2.78 |
| Br14 | 0.91 | 0.771 0.788 0.250 | 0.82 | Li2 | 3.28 |
| Br34 | 0.91 | 0.886 0.562 0.988 | 0.85 | Li4 | 2.89 |
| Br26 | 0.91 | 0.186 0.675 0.188 | 0.84 | Er4 | 3.21 |
| Br8 | 0.91 | 0.186 0.175 0.688 | 0.84 | Er2 | 3.24 |
| Br7 | 0.90 | 0.329 0.062 0.275 | 0.82 | Br10 | 3.01 |
| Br18 | 0.90 | 0.900 0.100 0.288 | 0.81 | Pb3 | 3.31 |
| Br2 | 0.90 | 0.000 0.850 0.750 | 0.84 | Li2 | 3.00 |
| Br36 | 0.90 | 0.900 0.588 0.788 | 0.77 | Er3 | 3.23 |
| Br20 | 0.90 | 0.000 0.350 0.250 | 0.82 | Li4 | 3.07 |
| Br25 | 0.90 | 0.314 0.575 0.762 | 0.85 | Br28 | 2.96 |
| Br16 | 0.90 | 0.757 0.000 0.488 | 0.84 | Br3 | 2.99 |
| Br19 | 0.90 | 0.229 0.438 0.012 | 0.79 | Li4 | 2.99 |
| Br31 | 0.90 | 0.686 0.412 0.238 | 0.83 | Br22 | 3.02 |
| Br13 | 0.90 | 0.671 0.912 0.725 | 0.82 | Br4 | 3.05 |
| Br30 | 0.90 | 0.029 0.212 0.012 | 0.87 | Li4 | 2.06 |
| Br12 | 0.90 | 0.029 0.712 0.512 | 0.86 | Li2 | 2.11 |

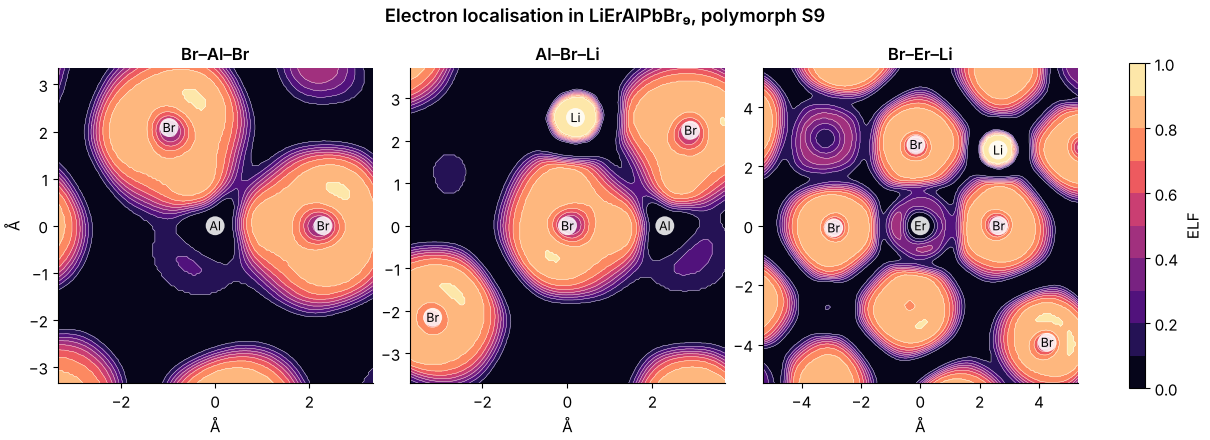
The electron localisation function of the valence electrons in planes through Br–Al–Br, Al–Br–Li and Br–Er–Li. Atoms within 0.35 Å of a plane are labelled, and values inside their cores mean nothing. Any specks or ragged edges where the density is low are numerical noise.

VASP averages an electron's electrostatic energy in the smooth density over a small sphere round each nucleus. Between atoms of one element, a lower energy tends to bind the core electrons more tightly. It isn't a core level, which also feels exchange and correlation, and the true shape of the atom's own shells inside its sphere. So calculated core levels can split by more or less. These are VASP's values in eV, with the atoms in order of atomic number.

```
 average (electrostatic) potential at core
       1 -45.1840       2 -45.2213       3 -45.1936       4 -45.1887       5 -83.2622
       6 -83.1951       7 -83.2322       8 -83.2350       9 -69.0855      10 -69.1010
      11 -69.3724      12 -69.6823      13 -69.5833      14 -69.4711      15 -69.1757
      16 -69.0411      17 -69.3058      18 -69.6426      19 -69.3714      20 -69.6101
      21 -68.9402      22 -69.4931      23 -69.5684      24 -68.5952      25 -69.6707
      26 -68.9639      27 -68.5473      28 -69.1802      29 -69.3571      30 -69.6735
      31 -69.5514      32 -69.4672      33 -69.1660      34 -69.1653      35 -69.3696
      36 -69.6197      37 -69.6558      38 -69.6061      39 -68.9765      40 -69.4097
      41 -69.5721      42 -69.1367      43 -69.4136      44 -68.8870      45 -41.9057
      46 -41.7239      47 -41.7336      48 -41.9059      49 -60.9315      50 -61.0998
      51 -60.9390      52 -61.0946
```

| Site | Energy at the core (eV) | Below the element's mean (eV) | Madelung potential of the Bader charges (V) | Of the nominal charges (V) |
| --- | --- | --- | --- | --- |
| Li1 | -45.184 | -0.01 | -7.62 | -9.34 |
| Li2 | -45.221 | +0.02 | -7.54 | -9.03 |
| Li3 | -45.194 | 0.00 | -7.58 | -9.28 |
| Li4 | -45.189 | -0.01 | -7.62 | -9.16 |
| Er1 | -41.906 | +0.09 | -12.74 | -19.42 |
| Er2 | -41.724 | -0.09 | -12.87 | -19.50 |
| Er3 | -41.734 | -0.08 | -13.12 | -19.98 |
| Er4 | -41.906 | +0.09 | -12.42 | -18.82 |
| Al1 | -83.262 | +0.03 | -16.63 | -21.91 |
| Al2 | -83.195 | -0.04 | -17.28 | -22.87 |
| Al3 | -83.232 | 0.00 | -17.05 | -22.49 |
| Al4 | -83.235 | 0.00 | -16.81 | -22.20 |
| Pb1 | -60.931 | -0.08 | -8.21 | -12.86 |
| Pb2 | -61.100 | +0.08 | -8.25 | -12.88 |
| Pb3 | -60.939 | -0.08 | -8.13 | -12.78 |
| Pb4 | -61.095 | +0.08 | -8.31 | -12.93 |
| Br1 | -69.085 | -0.23 | +7.27 | +9.12 |
| Br2 | -69.101 | -0.22 | +5.63 | +8.32 |
| Br3 | -69.372 | +0.05 | +7.97 | +9.49 |
| Br4 | -69.682 | +0.36 | +7.80 | +10.31 |
| Br5 | -69.583 | +0.27 | +7.68 | +10.34 |
| Br6 | -69.471 | +0.15 | +5.40 | +9.21 |
| Br7 | -69.176 | -0.14 | +5.43 | +8.62 |
| Br8 | -69.041 | -0.28 | +6.73 | +10.34 |
| Br9 | -69.306 | -0.01 | +7.79 | +9.29 |
| Br10 | -69.643 | +0.33 | +6.82 | +9.29 |
| Br11 | -69.371 | +0.05 | +6.60 | +8.79 |
| Br12 | -69.610 | +0.29 | +7.17 | +10.80 |
| Br13 | -68.940 | -0.38 | +5.56 | +8.88 |
| Br14 | -69.493 | +0.18 | +8.06 | +11.52 |
| Br15 | -69.568 | +0.25 | +7.46 | +10.05 |
| Br16 | -68.595 | -0.72 | +5.44 | +7.57 |
| Br17 | -69.671 | +0.35 | +8.12 | +10.20 |
| Br18 | -68.964 | -0.35 | +4.29 | +7.28 |
| Br19 | -68.547 | -0.77 | +5.50 | +7.57 |
| Br20 | -69.180 | -0.14 | +5.56 | +8.30 |
| Br21 | -69.357 | +0.04 | +8.00 | +9.49 |
| Br22 | -69.674 | +0.36 | +7.74 | +10.18 |
| Br23 | -69.551 | +0.23 | +7.55 | +10.20 |
| Br24 | -69.467 | +0.15 | +5.72 | +9.59 |
| Br25 | -69.166 | -0.15 | +5.24 | +8.52 |
| Br26 | -69.165 | -0.15 | +7.16 | +10.85 |
| Br27 | -69.370 | +0.05 | +7.87 | +9.39 |
| Br28 | -69.620 | +0.30 | +6.93 | +9.45 |
| Br29 | -69.656 | +0.34 | +7.88 | +9.93 |
| Br30 | -69.606 | +0.29 | +6.89 | +10.43 |
| Br31 | -68.977 | -0.34 | +5.86 | +9.12 |
| Br32 | -69.410 | +0.09 | +7.73 | +11.09 |
| Br33 | -69.572 | +0.25 | +7.52 | +10.13 |
| Br34 | -69.137 | -0.18 | +7.24 | +9.20 |
| Br35 | -69.414 | +0.10 | +6.81 | +9.07 |
| Br36 | -68.887 | -0.43 | +4.36 | +7.35 |

The Madelung potentials are Ewald sums over point charges at the other nuclei. A higher one binds electrons more tightly, but it leaves out the atom's own charge and the shapes of its neighbours, so it need not follow small shifts. Their energy, E = ½ Σ qV, is -4.79 eV per atom with the Bader charges and -9.43 with the nominal ones.

## Thermal expansion and heat capacity of polymorph S9

The phonons here are calculated in the learned interatomic potential that was used for the structure search.

A harmonic crystal doesn't expand. A real one does because its frequencies change with strain, so that straining it can lower the phonons' free energy at the cost of some elastic energy. Two routes are taken. The first expands to first order about the static structure, which gives every direction. The second finds the least of the free energy over several volumes, which also gives the bulk modulus against temperature, but it keeps the static shape of the cell at each volume. Neither includes the change of frequency that the phonons' own amplitudes bring.

### Polymorph S9

The structure (P1, 52 atoms) was taken from DFT and relaxed again in the learned potential, since phonons need a structure at rest in the forces that are used. Its volume went from 31.736 to 31.373 Å³ per atom, a change of −1.1%, and the furthest that an atom moved within the cell was 0.085 Å. The conventional cell is then a = 11.044, b = 12.524 and c = 12.685 Å, with α = 102.8°, β = 103.6° and γ = 97.5°.

The force constants come from moving each of the 52 atoms of the primitive cell by ±0.02 Å along three axes, in a supercell of 260 atoms whose shortest repeat is 19.7 Å. On a mesh of 8×6×6 wave vectors, which avoids Γ, the frequencies reach 13.19 THz and average 3.82 THz. As interpolated, the lowest is imaginary, at 0.11i THz, and the 0.04% of the modes that are imaginary or under 0.1 THz are left out of every sum.



The mesh's modes are spread as follows, per atom of the crystal. Each mode is divided among the elements by their shares of its kinetic energy.

| Frequency (THz) | All | Li | Al | Br | Er | Pb |
| --- | --- | --- | --- | --- | --- | --- |
| 0.00 to 0.44 | 0.0272 | 0.0002 | 0.0007 | 0.0174 | 0.0037 | 0.0053 |
| 0.44 to 0.88 | 0.1981 | 0.0016 | 0.0041 | 0.1360 | 0.0221 | 0.0343 |
| 0.88 to 1.32 | 0.3007 | 0.0026 | 0.0066 | 0.2116 | 0.0252 | 0.0548 |
| 1.32 to 1.76 | 0.3556 | 0.0034 | 0.0054 | 0.2682 | 0.0282 | 0.0504 |
| 1.76 to 2.20 | 0.2939 | 0.0022 | 0.0028 | 0.2376 | 0.0210 | 0.0304 |
| 2.20 to 2.64 | 0.1903 | 0.0023 | 0.0025 | 0.1471 | 0.0228 | 0.0157 |
| 2.64 to 3.08 | 0.2214 | 0.0026 | 0.0048 | 0.1948 | 0.0067 | 0.0125 |
| 3.08 to 3.52 | 0.2178 | 0.0017 | 0.0078 | 0.1941 | 0.0019 | 0.0123 |
| 3.52 to 3.96 | 0.1923 | 0.0031 | 0.0055 | 0.1749 | 0.0026 | 0.0062 |
| 3.96 to 4.40 | 0.1557 | 0.0042 | 0.0008 | 0.1428 | 0.0035 | 0.0044 |
| 4.40 to 4.84 | 0.0940 | 0.0102 | 0.0000 | 0.0715 | 0.0117 | 0.0006 |
| 4.84 to 5.28 | 0.1175 | 0.0144 | 0.0001 | 0.0745 | 0.0270 | 0.0014 |
| 5.28 to 5.72 | 0.0756 | 0.0080 | 0.0001 | 0.0399 | 0.0266 | 0.0009 |
| 5.72 to 6.16 | 0.0731 | 0.0217 | 0.0004 | 0.0316 | 0.0189 | 0.0005 |
| 6.16 to 6.60 | 0.1014 | 0.0110 | 0.0002 | 0.0837 | 0.0062 | 0.0002 |
| 7.04 to 7.48 | 0.0385 | 0.0331 | 0.0002 | 0.0035 | 0.0015 | 0.0002 |
| 7.92 to 8.36 | 0.0192 | 0.0170 | 0.0003 | 0.0018 | 0.0001 | 0.0000 |
| 8.36 to 8.80 | 0.0385 | 0.0347 | 0.0003 | 0.0027 | 0.0007 | 0.0001 |
| 8.80 to 9.24 | 0.0192 | 0.0173 | 0.0003 | 0.0015 | 0.0001 | 0.0000 |
| 10.12 to 10.55 | 0.0385 | 0.0341 | 0.0021 | 0.0021 | 0.0001 | 0.0000 |
| 11.43 to 11.87 | 0.0625 | 0.0010 | 0.0501 | 0.0112 | 0.0000 | 0.0001 |
| 11.87 to 12.31 | 0.0913 | 0.0016 | 0.0739 | 0.0157 | 0.0000 | 0.0001 |
| 12.31 to 12.75 | 0.0192 | 0.0003 | 0.0157 | 0.0032 | 0.0000 | 0.0000 |
| 12.75 to 13.19 | 0.0577 | 0.0025 | 0.0460 | 0.0091 | 0.0000 | 0.0000 |

#### Heat capacity and entropy

With x = hν/kT, a mode adds k·x²eˣ/(eˣ − 1)² to the heat capacity, k[x/(eˣ − 1) − ln(1 − e⁻ˣ)] to the entropy, and hν/2 + kT ln(1 − e⁻ˣ) to the free energy. These are averaged over the mesh, and given per atom. The mean square frequency is 24.54 THz², which corresponds to a Debye temperature of (h/k)·√(5⟨ν²⟩/3) = 307 K.

| T (K) | Free energy (meV) | Energy (meV) | Entropy (k) | Cv (k) | Cv (J/(g K)) |
| --- | --- | --- | --- | --- | --- |
| 0 | 23.73 | 23.73 | 0.0000 | 0.0000 | 0.0000 |
| 30 | 23.16 | 24.76 | 0.6178 | 0.9710 | 0.0931 |
| 40 | 22.49 | 25.74 | 0.9427 | 1.2916 | 0.1238 |
| 50 | 21.54 | 26.97 | 1.2597 | 1.5497 | 0.1486 |
| 75 | 18.03 | 30.83 | 1.9798 | 1.9927 | 0.1910 |
| 100 | 13.09 | 35.43 | 2.5929 | 2.2619 | 0.2168 |
| 125 | 6.92 | 40.51 | 3.1179 | 2.4393 | 0.2338 |
| 150 | −0.30 | 45.90 | 3.5742 | 2.5628 | 0.2457 |
| 200 | −17.40 | 57.31 | 4.3349 | 2.7173 | 0.2605 |
| 250 | −37.45 | 69.23 | 4.9515 | 2.8047 | 0.2689 |
| 300 | −59.92 | 81.43 | 5.4679 | 2.8580 | 0.2740 |
| 350 | −84.46 | 93.83 | 5.9112 | 2.8924 | 0.2773 |
| 400 | −110.78 | 106.34 | 6.2991 | 2.9158 | 0.2795 |
| 450 | −138.68 | 118.94 | 6.6435 | 2.9323 | 0.2811 |
| 500 | −167.98 | 131.60 | 6.9531 | 2.9444 | 0.2823 |
| 600 | −230.29 | 157.05 | 7.4915 | 2.9605 | 0.2838 |
| 700 | −296.86 | 182.61 | 7.9487 | 2.9704 | 0.2848 |
| 800 | −367.11 | 208.24 | 8.3458 | 2.9769 | 0.2854 |
| 900 | −440.57 | 233.91 | 8.6967 | 2.9814 | 0.2858 |
| 1000 | −516.89 | 259.62 | 9.0110 | 2.9847 | 0.2861 |

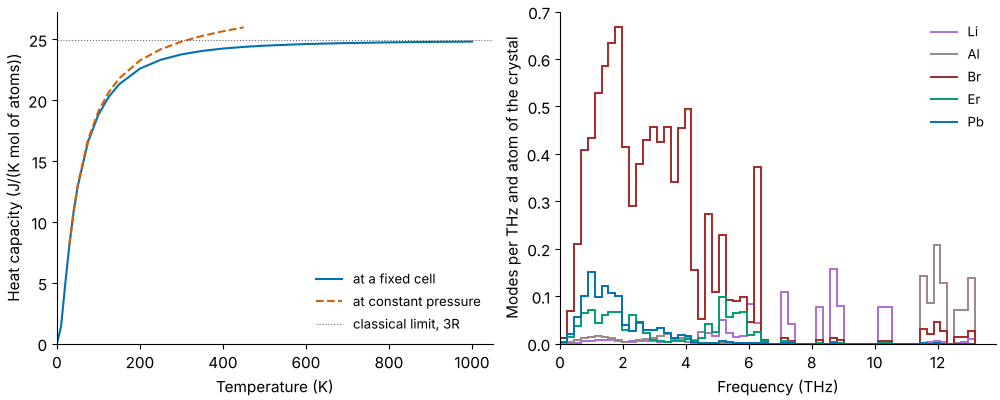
The lattice's heat capacity in S9 (left), and the density of the phonons from which it comes, divided among the elements by their shares of each mode's kinetic energy (right). The curve at constant pressure ends before the strain from warming passes 1.7% in the mean or 3% in one direction.

#### Stiffness

The cell was strained by ±0.6% in each of the six Voigt directions, with shears as engineering strains, and its atoms were relaxed each time. x, y and z are the Cartesian axes in which the conventional cell's unit vectors are a = (1.000, 0.000, 0.000), b = (−0.131, 0.991, 0.000), c = (−0.235, −0.255, 0.938). Stresses are in GPa, and positive in tension.

| Strain | xx | yy | zz | yz | xz | xy | Energy (meV/atom) | Largest shift (Å) |
| --- | --- | --- | --- | --- | --- | --- | --- | --- |
| +xx | 0.136 | 0.069 | 0.050 | 0.000 | 0.004 | −0.002 | 0.084 | 0.023 |
| −xx | −0.143 | −0.073 | −0.054 | −0.001 | −0.004 | 0.001 | 0.087 | 0.022 |
| +yy | 0.069 | 0.124 | 0.065 | −0.008 | −0.001 | −0.001 | 0.078 | 0.028 |
| −yy | −0.073 | −0.133 | −0.068 | 0.008 | 0.001 | 0.001 | 0.081 | 0.028 |
| +zz | 0.051 | 0.064 | 0.092 | −0.009 | −0.012 | 0.001 | 0.055 | 0.027 |
| −zz | −0.054 | −0.069 | −0.099 | 0.009 | 0.013 | −0.002 | 0.061 | 0.025 |
| +yz | 0.000 | −0.008 | −0.010 | 0.046 | 0.002 | 0.000 | 0.030 | 0.012 |
| −yz | −0.001 | 0.007 | 0.008 | −0.046 | −0.001 | −0.001 | 0.030 | 0.012 |
| +xz | 0.004 | −0.001 | −0.013 | 0.001 | 0.034 | −0.007 | 0.023 | 0.014 |
| −xz | −0.004 | 0.000 | 0.012 | −0.002 | −0.034 | 0.006 | 0.023 | 0.014 |
| +xy | −0.002 | −0.002 | 0.001 | 0.001 | −0.007 | 0.040 | 0.027 | 0.019 |
| −xy | 0.001 | 0.001 | −0.003 | 0.000 | 0.006 | −0.041 | 0.024 | 0.017 |

Each column of the stiffness is the difference between two such stresses over 0.012. So C₁₁ = (0.136 − (−0.143))/0.012 = 23.3 GPa. Making the matrix symmetric and giving it the relaxed structure's symmetry changes no entry by more than 0.1 GPa.

| C (GPa) | xx | yy | zz | yz | xz | xy |
| --- | --- | --- | --- | --- | --- | --- |
| xx | 23.3 | 11.8 | 8.7 | 0.1 | 0.7 | −0.3 |
| yy | 11.8 | 21.5 | 11.1 | −1.3 | −0.1 | −0.2 |
| zz | 8.7 | 11.1 | 15.9 | −1.5 | −2.1 | 0.3 |
| yz | 0.1 | −1.3 | −1.5 | 7.6 | 0.3 | 0.1 |
| xz | 0.7 | −0.1 | −2.1 | 0.3 | 5.6 | −1.1 |
| xy | −0.3 | −0.2 | 0.3 | 0.1 | −1.1 | 6.8 |

Its least eigenvalue is 4.3 GPa, so it resists every strain. Its inverse is the compliance S, and one over the sum of S's upper left nine entries is the static bulk modulus under even pressure, 12.8 GPa.

#### Grüneisen parameters

The force constants were calculated again in each of the twelve strained cells. A mode with eigenvector e and angular frequency ω then has γᵢ = −⟨e|∂D/∂εᵢ|e⟩/(2ω²) = −∂ln ω/∂εᵢ, where D is the dynamical matrix, and its volume parameter is the mean of γ along x, y and z. The optical modes at Γ are these. Modes within 0.005 THz share their mean. No separate long-range electric term is added to the phonons, so the splitting of longitudinal from transverse optical modes is missing at Γ and rough near it.

| Mode | THz | Mostly | γ xx | γ yy | γ zz | γ volume |
| --- | --- | --- | --- | --- | --- | --- |
| 4 | 0.56 | Br 90% | 2.06 | 3.69 | −0.24 | 1.84 |
| 5 | 0.64 | Br 59% | 2.27 | 3.63 | 3.87 | 3.26 |
| 6 | 0.69 | Br 58% | 0.67 | 2.59 | 1.65 | 1.64 |
| 7 | 0.73 | Br 70% | 1.82 | 1.51 | 0.08 | 1.13 |
| 8 | 0.74 | Br 79% | 0.53 | 1.04 | 0.40 | 0.66 |
| 9 | 0.76 | Br 82% | 2.45 | 2.55 | 2.07 | 2.35 |
| 10 | 0.81 | Br 67% | 0.42 | 2.25 | 1.79 | 1.49 |
| 11 | 0.87 | Br 61% | 0.77 | 1.94 | 1.33 | 1.35 |
| 12 | 0.88 | Br 62% | 2.37 | 2.58 | 1.97 | 2.31 |
| 13 | 0.91 | Br 75% | 1.38 | 3.71 | 1.62 | 2.24 |
| 14 | 0.94 | Br 63% | 1.93 | 2.59 | 1.37 | 1.96 |
| 15 | 0.97 | Br 77% | 1.81 | 2.71 | 0.87 | 1.80 |
| 16 | 0.99 | Br 48% | 1.14 | 2.35 | 1.38 | 1.63 |
| 17 | 1.01 | Br 48% | 2.24 | 2.42 | 1.64 | 2.10 |
| 18 | 1.02 | Br 65% | 2.24 | 2.42 | 1.64 | 2.10 |
| 19 | 1.07 | Br 69% | 1.54 | 2.64 | 1.48 | 1.89 |
| 20 | 1.09 | Br 44% | 1.04 | 2.63 | 2.29 | 1.99 |
| 21 | 1.13 | Br 66% | 1.21 | 2.10 | 1.76 | 1.69 |
| 22 | 1.14 | Br 84% | 2.91 | 1.99 | 1.99 | 2.30 |
| 23 | 1.23 | Br 87% | 1.61 | 3.06 | 4.32 | 3.00 |
| 24 | 1.25 | Br 85% | 1.93 | 2.84 | 2.37 | 2.38 |
| 25 | 1.26 | Br 74% | 2.09 | 2.96 | 2.74 | 2.60 |
| 26 | 1.29 | Br 79% | 1.73 | 1.71 | 2.79 | 2.07 |
| 27 | 1.30 | Br 78% | 1.73 | 1.71 | 2.79 | 2.07 |
| 28 | 1.30 | Br 79% | 1.54 | 2.96 | 2.35 | 2.28 |
| 29 | 1.34 | Br 68% | 1.92 | 1.96 | 1.75 | 1.88 |
| 30 | 1.37 | Br 65% | 1.88 | 3.52 | 2.50 | 2.63 |
| 31 | 1.37 | Br 62% | 1.88 | 3.52 | 2.50 | 2.63 |
| 32 | 1.42 | Br 75% | 1.71 | 1.71 | 1.71 | 1.71 |
| 33 | 1.44 | Br 72% | 1.90 | 2.12 | 1.78 | 1.94 |
| 34 | 1.45 | Br 74% | 2.38 | 1.78 | 2.40 | 2.19 |
| 35 | 1.50 | Br 78% | 2.04 | 2.35 | 2.73 | 2.37 |
| 36 | 1.52 | Br 69% | 2.02 | 1.70 | 2.56 | 2.09 |
| 37 | 1.53 | Br 69% | 2.33 | 2.12 | 2.69 | 2.38 |
| 38 | 1.56 | Br 80% | 1.82 | 2.57 | 2.30 | 2.23 |
| 39 | 1.62 | Br 80% | 1.26 | 2.09 | 1.98 | 1.78 |
| 40 | 1.63 | Br 81% | 1.44 | 2.23 | 1.61 | 1.76 |
| 41 | 1.65 | Br 75% | 1.13 | 1.82 | 1.18 | 1.38 |
| 42 | 1.67 | Br 83% | 1.41 | 1.75 | 1.18 | 1.45 |
| 43 | 1.68 | Br 78% | 1.68 | 2.19 | 1.81 | 1.90 |
| 44 | 1.71 | Br 78% | 1.24 | 2.25 | 1.80 | 1.76 |
| 45 | 1.73 | Br 82% | 1.33 | 1.88 | 1.59 | 1.60 |
| 46 | 1.75 | Br 59% | 1.31 | 2.32 | 1.85 | 1.83 |
| 47 | 1.76 | Br 89% | 1.85 | 1.99 | 2.01 | 1.95 |
| 48 | 1.78 | Br 76% | 1.23 | 2.18 | 1.59 | 1.67 |
| 49 | 1.81 | Br 85% | 2.03 | 1.82 | 1.70 | 1.85 |
| 50 | 1.84 | Br 68% | 1.52 | 1.53 | 1.75 | 1.60 |
| 51 | 1.85 | Br 72% | 1.43 | 1.66 | 1.48 | 1.52 |
| 52 | 1.88 | Br 85% | 1.78 | 1.46 | 1.34 | 1.53 |
| 53 | 1.92 | Br 84% | 1.97 | 1.49 | 1.43 | 1.63 |
| 54 | 1.95 | Br 87% | 1.70 | 1.48 | 1.36 | 1.51 |
| 55 | 1.97 | Br 89% | 1.72 | 1.55 | 1.74 | 1.67 |
| 56 | 1.97 | Br 94% | 1.50 | 1.63 | 1.38 | 1.50 |
| 57 | 2.00 | Br 78% | 1.26 | 1.53 | 1.38 | 1.39 |
| 58 | 2.02 | Br 87% | 1.21 | 1.18 | 1.31 | 1.24 |
| 59 | 2.05 | Br 84% | 2.46 | 1.58 | 1.43 | 1.82 |
| 60 | 2.08 | Br 87% | 1.65 | 1.50 | 1.36 | 1.50 |
| 61 | 2.12 | Br 77% | 1.32 | 1.03 | 1.56 | 1.30 |
| 62 | 2.20 | Br 81% | 0.91 | 1.26 | 1.19 | 1.12 |
| 63 | 2.25 | Br 80% | 1.42 | 1.30 | 1.27 | 1.33 |
| 64 | 2.30 | Br 69% | 1.16 | 1.11 | 0.82 | 1.03 |
| 65 | 2.38 | Br 76% | 1.53 | 0.62 | 1.62 | 1.26 |
| 66 | 2.41 | Br 74% | 1.15 | 0.74 | 1.44 | 1.11 |
| 67 | 2.44 | Br 82% | 1.62 | 1.08 | 1.15 | 1.28 |
| 68 | 2.49 | Br 79% | 1.81 | 1.25 | 1.03 | 1.36 |
| 69 | 2.54 | Br 84% | 1.84 | 1.45 | 1.10 | 1.46 |
| 70 | 2.57 | Br 77% | 1.06 | 0.92 | 1.19 | 1.06 |
| 71 | 2.60 | Br 75% | 1.48 | 0.78 | 1.51 | 1.25 |
| 72 | 2.63 | Br 85% | 1.53 | 1.23 | 1.04 | 1.27 |
| 73 | 2.65 | Br 83% | 1.61 | 1.39 | 0.85 | 1.28 |
| 74 | 2.73 | Br 86% | 1.09 | 0.96 | 0.73 | 0.92 |
| 75 | 2.79 | Br 85% | 1.19 | 0.95 | 0.63 | 0.93 |
| 76 | 2.82 | Br 93% | 1.00 | 0.99 | 0.87 | 0.95 |
| 77 | 2.84 | Br 85% | 0.80 | 0.66 | 0.79 | 0.75 |
| 78 | 2.89 | Br 86% | 0.83 | 0.81 | 1.18 | 0.94 |
| 79 | 2.96 | Br 89% | 0.72 | 1.25 | 0.85 | 0.94 |
| 80 | 2.98 | Br 91% | 1.32 | 1.05 | 0.51 | 0.96 |
| 81 | 3.03 | Br 89% | 0.86 | 1.40 | 0.86 | 1.04 |
| 82 | 3.04 | Br 86% | 0.69 | 0.69 | 0.89 | 0.75 |
| 83 | 3.05 | Br 89% | 1.09 | 0.50 | 0.36 | 0.65 |
| 84 | 3.10 | Br 85% | 0.61 | 0.82 | 0.70 | 0.71 |
| 85 | 3.14 | Br 91% | 0.69 | 0.96 | 0.71 | 0.79 |
| 86 | 3.17 | Br 86% | 1.12 | 0.86 | 0.76 | 0.91 |
| 87 | 3.21 | Br 85% | 1.43 | 1.21 | 0.59 | 1.08 |
| 88 | 3.26 | Br 88% | 0.64 | 0.76 | 0.67 | 0.69 |
| 89 | 3.33 | Br 91% | 0.89 | 0.90 | 0.54 | 0.77 |
| 90 | 3.35 | Br 92% | 1.00 | 0.77 | 0.44 | 0.74 |
| 91 | 3.38 | Br 92% | 0.85 | 0.65 | 0.62 | 0.71 |
| 92 | 3.40 | Br 90% | 0.88 | 0.99 | 0.65 | 0.84 |
| 93 | 3.43 | Br 92% | 0.87 | 0.46 | 0.45 | 0.59 |
| 94 | 3.50 | Br 91% | 0.96 | 0.65 | 0.55 | 0.72 |
| 95 | 3.56 | Br 91% | 0.40 | 0.60 | 0.56 | 0.52 |
| 96 | 3.63 | Br 89% | 0.50 | 0.84 | 0.21 | 0.52 |
| 97 | 3.68 | Br 92% | 0.37 | 0.70 | 0.78 | 0.62 |
| 98 | 3.72 | Br 88% | 0.44 | 1.07 | 0.32 | 0.61 |
| 99 | 3.74 | Br 93% | 0.49 | 0.67 | 0.61 | 0.59 |
| 100 | 3.78 | Br 95% | 0.42 | 0.70 | 0.54 | 0.55 |
| 101 | 3.81 | Br 90% | 0.42 | 0.61 | 0.48 | 0.50 |
| 102 | 3.88 | Br 91% | 0.45 | 0.57 | 0.71 | 0.57 |
| 103 | 3.90 | Br 89% | 0.55 | 0.65 | 0.80 | 0.67 |
| 104 | 3.94 | Br 92% | 0.59 | 0.81 | 0.65 | 0.69 |
| 105 | 3.95 | Br 93% | 0.67 | 0.91 | 0.47 | 0.69 |
| 106 | 3.99 | Br 88% | 0.45 | 0.66 | 1.21 | 0.77 |
| 107 | 4.05 | Br 95% | 0.52 | 0.57 | 0.47 | 0.52 |
| 108 | 4.05 | Br 93% | 0.52 | 0.57 | 0.47 | 0.52 |
| 109 | 4.12 | Br 93% | 0.40 | 0.53 | 1.03 | 0.65 |
| 110 | 4.15 | Br 93% | 0.46 | 0.68 | 0.57 | 0.57 |
| 111 | 4.21 | Br 92% | 0.46 | 0.62 | 0.79 | 0.62 |
| 112 | 4.30 | Br 90% | 0.33 | 0.65 | 1.00 | 0.66 |
| 113 | 4.48 | Br 59% | 0.59 | 0.43 | 3.42 | 1.48 |
| 114 | 4.69 | Br 86% | 0.32 | 0.44 | 0.51 | 0.43 |
| 115 | 4.72 | Br 83% | 0.18 | 0.41 | 0.50 | 0.36 |
| 116 | 4.80 | Br 76% | 0.40 | 0.74 | 0.56 | 0.57 |
| 117 | 4.81 | Br 82% | 0.39 | 0.70 | 0.46 | 0.52 |
| 118 | 4.89 | Br 75% | 0.63 | 0.65 | 1.21 | 0.83 |
| 119 | 5.05 | Br 65% | 0.72 | 0.75 | 0.50 | 0.66 |
| 120 | 5.11 | Br 43% | 1.10 | 2.80 | −0.83 | 1.03 |
| 121 | 5.14 | Br 65% | 0.59 | 0.62 | 0.54 | 0.58 |
| 122 | 5.18 | Br 66% | 0.66 | 0.94 | 0.33 | 0.65 |
| 123 | 5.26 | Br 59% | 0.61 | 0.86 | 0.61 | 0.69 |
| 124 | 5.33 | Br 54% | 0.50 | 1.01 | 0.38 | 0.63 |
| 125 | 5.45 | Br 52% | 0.31 | 0.78 | 0.60 | 0.56 |
| 126 | 5.59 | Br 50% | 0.47 | 0.46 | 0.93 | 0.62 |
| 127 | 5.61 | Br 50% | 0.41 | 0.43 | 0.93 | 0.59 |
| 128 | 5.72 | Br 54% | 0.59 | 0.57 | 0.23 | 0.46 |
| 129 | 5.85 | Br 59% | 0.35 | 0.25 | 0.80 | 0.46 |
| 130 | 5.98 | Li 78% | 1.18 | 2.51 | −0.35 | 1.11 |
| 131 | 6.07 | Br 49% | 0.45 | 0.29 | 1.93 | 0.89 |
| 132 | 6.26 | Br 43% | 0.46 | 0.40 | 2.06 | 0.97 |
| 133 | 6.28 | Br 96% | 0.31 | 0.25 | 0.09 | 0.22 |
| 134 | 6.30 | Br 90% | 0.32 | 0.28 | 0.42 | 0.34 |
| 135 | 6.34 | Br 100% | 0.25 | 0.18 | 0.12 | 0.19 |
| 136 | 6.35 | Br 95% | 0.27 | 0.19 | 0.26 | 0.24 |
| 137 | 7.10 | Li 87% | 0.33 | 1.30 | 0.07 | 0.57 |
| 138 | 7.22 | Li 85% | 1.65 | 3.16 | 0.60 | 1.80 |
| 139 | 8.23 | Li 88% | 1.88 | 2.64 | −0.13 | 1.46 |
| 140 | 8.64 | Li 91% | 0.10 | 1.63 | −0.27 | 0.49 |
| 141 | 8.66 | Li 90% | −0.03 | 0.69 | −0.29 | 0.12 |
| 142 | 8.85 | Li 89% | 1.57 | 2.22 | 0.20 | 1.33 |
| 143 | 10.28 | Li 90% | 1.12 | 1.13 | 0.46 | 0.90 |
| 144 | 10.37 | Li 88% | 1.32 | 0.85 | 0.72 | 0.96 |
| 145 | 11.52 | Al 81% | 0.12 | 0.23 | −0.04 | 0.11 |
| 146 | 11.58 | Al 81% | −0.02 | 0.19 | −0.09 | 0.03 |
| 147 | 11.67 | Al 78% | 0.30 | −0.17 | −0.18 | −0.02 |
| 148 | 11.89 | Al 81% | 0.23 | −0.06 | 0.06 | 0.08 |
| 149 | 11.95 | Al 81% | 0.19 | 0.25 | 0.13 | 0.19 |
| 150 | 12.03 | Al 81% | 0.18 | 0.21 | 0.00 | 0.13 |
| 151 | 12.08 | Al 81% | 0.25 | 0.16 | 0.11 | 0.17 |
| 152 | 12.10 | Al 81% | 0.30 | 0.29 | 0.19 | 0.26 |
| 153 | 12.66 | Al 82% | 0.35 | 0.16 | 0.07 | 0.19 |
| 154 | 12.81 | Al 80% | 0.47 | 0.19 | 0.10 | 0.26 |
| 155 | 13.06 | Al 79% | 0.16 | 0.28 | 0.13 | 0.19 |
| 156 | 13.16 | Al 80% | 0.20 | 0.32 | 0.15 | 0.22 |

Over the whole mesh, with the branches numbered by frequency at each wave vector:

| Branch | Range (THz) | Mean γ | Its standard deviation | Heat capacity at 300 K (k) | Mostly |
| --- | --- | --- | --- | --- | --- |
| 1 | 0.11i to 0.53 | 3.09 | 2.03 | 0.930 | Br 64% |
| 2 | 0.11 to 0.58 | 2.55 | 0.77 | 1.000 | Br 65% |
| 3 | 0.17 to 0.63 | 2.79 | 0.80 | 0.999 | Br 67% |
| 4 | 0.49 to 0.66 | 2.27 | 0.46 | 0.999 | Br 70% |
| 5 | 0.55 to 0.69 | 2.29 | 0.46 | 0.999 | Br 68% |
| 6 | 0.60 to 0.73 | 1.96 | 0.42 | 0.999 | Br 69% |
| 7 | 0.64 to 0.77 | 1.85 | 0.46 | 0.999 | Br 69% |
| 8 | 0.71 to 0.78 | 1.78 | 0.51 | 0.999 | Br 70% |
| 9 | 0.73 to 0.81 | 1.78 | 0.41 | 0.999 | Br 69% |
| 10 | 0.77 to 0.84 | 1.77 | 0.42 | 0.999 | Br 69% |
| 11 | 0.79 to 0.91 | 1.84 | 0.38 | 0.998 | Br 69% |
| 12 | 0.82 to 0.94 | 2.04 | 0.35 | 0.998 | Br 66% |
| 13 | 0.86 to 0.95 | 1.99 | 0.29 | 0.998 | Br 66% |
| 14 | 0.90 to 0.98 | 2.02 | 0.25 | 0.998 | Br 65% |
| 15 | 0.93 to 1.00 | 1.96 | 0.22 | 0.998 | Br 64% |
| 16 | 0.95 to 1.03 | 1.87 | 0.21 | 0.998 | Br 63% |
| 17 | 0.98 to 1.06 | 1.89 | 0.24 | 0.998 | Br 65% |
| 18 | 1.01 to 1.09 | 1.92 | 0.26 | 0.998 | Br 65% |
| 19 | 1.03 to 1.11 | 1.97 | 0.31 | 0.998 | Br 66% |
| 20 | 1.07 to 1.15 | 2.03 | 0.23 | 0.997 | Br 66% |
| 21 | 1.10 to 1.18 | 2.00 | 0.28 | 0.997 | Br 72% |
| 22 | 1.14 to 1.21 | 2.35 | 0.35 | 0.997 | Br 76% |
| 23 | 1.17 to 1.24 | 2.38 | 0.33 | 0.997 | Br 78% |
| 24 | 1.19 to 1.27 | 2.41 | 0.41 | 0.997 | Br 79% |
| 25 | 1.23 to 1.29 | 2.35 | 0.34 | 0.997 | Br 78% |
| 26 | 1.24 to 1.31 | 2.31 | 0.31 | 0.997 | Br 78% |
| 27 | 1.26 to 1.33 | 2.25 | 0.29 | 0.996 | Br 77% |
| 28 | 1.29 to 1.35 | 2.33 | 0.34 | 0.996 | Br 76% |
| 29 | 1.32 to 1.38 | 2.35 | 0.37 | 0.996 | Br 77% |
| 30 | 1.34 to 1.40 | 2.35 | 0.36 | 0.996 | Br 76% |
| 31 | 1.35 to 1.42 | 2.24 | 0.34 | 0.996 | Br 74% |
| 32 | 1.38 to 1.44 | 2.06 | 0.27 | 0.996 | Br 72% |
| 33 | 1.41 to 1.46 | 2.05 | 0.26 | 0.996 | Br 72% |
| 34 | 1.43 to 1.49 | 2.03 | 0.29 | 0.995 | Br 73% |
| 35 | 1.45 to 1.52 | 2.05 | 0.20 | 0.995 | Br 74% |
| 36 | 1.48 to 1.54 | 2.03 | 0.23 | 0.995 | Br 73% |
| 37 | 1.52 to 1.56 | 2.12 | 0.23 | 0.995 | Br 74% |
| 38 | 1.54 to 1.59 | 1.96 | 0.18 | 0.995 | Br 77% |
| 39 | 1.56 to 1.62 | 1.93 | 0.23 | 0.995 | Br 78% |
| 40 | 1.59 to 1.65 | 1.82 | 0.15 | 0.994 | Br 78% |
| 41 | 1.61 to 1.67 | 1.81 | 0.19 | 0.994 | Br 78% |
| 42 | 1.64 to 1.68 | 1.65 | 0.14 | 0.994 | Br 77% |
| 43 | 1.66 to 1.71 | 1.67 | 0.17 | 0.994 | Br 76% |
| 44 | 1.69 to 1.74 | 1.71 | 0.16 | 0.994 | Br 75% |
| 45 | 1.70 to 1.76 | 1.68 | 0.15 | 0.994 | Br 76% |
| 46 | 1.72 to 1.78 | 1.69 | 0.18 | 0.994 | Br 77% |
| 47 | 1.75 to 1.79 | 1.61 | 0.20 | 0.993 | Br 77% |
| 48 | 1.78 to 1.81 | 1.63 | 0.16 | 0.993 | Br 76% |
| 49 | 1.79 to 1.83 | 1.59 | 0.12 | 0.993 | Br 75% |
| 50 | 1.81 to 1.85 | 1.55 | 0.13 | 0.993 | Br 74% |
| 51 | 1.83 to 1.87 | 1.50 | 0.10 | 0.993 | Br 73% |
| 52 | 1.85 to 1.90 | 1.48 | 0.13 | 0.993 | Br 79% |
| 53 | 1.88 to 1.93 | 1.50 | 0.11 | 0.992 | Br 82% |
| 54 | 1.90 to 1.96 | 1.53 | 0.11 | 0.992 | Br 84% |
| 55 | 1.92 to 1.97 | 1.48 | 0.11 | 0.992 | Br 85% |
| 56 | 1.95 to 2.00 | 1.47 | 0.12 | 0.992 | Br 85% |
| 57 | 1.98 to 2.02 | 1.49 | 0.10 | 0.992 | Br 85% |
| 58 | 2.00 to 2.04 | 1.49 | 0.10 | 0.991 | Br 84% |
| 59 | 2.02 to 2.09 | 1.44 | 0.09 | 0.991 | Br 85% |
| 60 | 2.06 to 2.12 | 1.42 | 0.08 | 0.991 | Br 87% |
| 61 | 2.11 to 2.19 | 1.42 | 0.09 | 0.990 | Br 82% |
| 62 | 2.19 to 2.23 | 1.36 | 0.09 | 0.990 | Br 83% |
| 63 | 2.21 to 2.30 | 1.21 | 0.09 | 0.989 | Br 74% |
| 64 | 2.28 to 2.37 | 1.03 | 0.13 | 0.989 | Br 72% |
| 65 | 2.32 to 2.40 | 1.04 | 0.18 | 0.988 | Br 72% |
| 66 | 2.37 to 2.44 | 1.35 | 0.16 | 0.988 | Br 78% |
| 67 | 2.42 to 2.49 | 1.34 | 0.17 | 0.987 | Br 78% |
| 68 | 2.48 to 2.54 | 1.38 | 0.13 | 0.987 | Br 79% |
| 69 | 2.51 to 2.56 | 1.41 | 0.11 | 0.986 | Br 80% |
| 70 | 2.54 to 2.60 | 1.17 | 0.11 | 0.986 | Br 77% |
| 71 | 2.57 to 2.63 | 1.22 | 0.12 | 0.986 | Br 80% |
| 72 | 2.63 to 2.69 | 1.14 | 0.07 | 0.985 | Br 86% |
| 73 | 2.65 to 2.72 | 1.11 | 0.08 | 0.985 | Br 87% |
| 74 | 2.72 to 2.76 | 0.93 | 0.09 | 0.984 | Br 83% |
| 75 | 2.77 to 2.83 | 0.92 | 0.07 | 0.983 | Br 87% |
| 76 | 2.80 to 2.86 | 0.87 | 0.09 | 0.983 | Br 89% |
| 77 | 2.82 to 2.89 | 0.87 | 0.07 | 0.983 | Br 89% |
| 78 | 2.84 to 2.92 | 0.84 | 0.07 | 0.982 | Br 89% |
| 79 | 2.92 to 2.97 | 0.95 | 0.05 | 0.982 | Br 90% |
| 80 | 2.96 to 3.01 | 0.94 | 0.10 | 0.981 | Br 90% |
| 81 | 2.99 to 3.03 | 0.96 | 0.09 | 0.981 | Br 89% |
| 82 | 3.02 to 3.08 | 0.86 | 0.12 | 0.980 | Br 89% |
| 83 | 3.05 to 3.11 | 0.83 | 0.06 | 0.980 | Br 88% |
| 84 | 3.08 to 3.13 | 0.83 | 0.09 | 0.980 | Br 88% |
| 85 | 3.14 to 3.20 | 0.75 | 0.15 | 0.979 | Br 89% |
| 86 | 3.17 to 3.23 | 0.82 | 0.13 | 0.978 | Br 88% |
| 87 | 3.21 to 3.26 | 0.91 | 0.12 | 0.978 | Br 88% |
| 88 | 3.26 to 3.29 | 0.76 | 0.13 | 0.977 | Br 88% |
| 89 | 3.29 to 3.33 | 0.66 | 0.09 | 0.977 | Br 88% |
| 90 | 3.32 to 3.38 | 0.79 | 0.11 | 0.976 | Br 90% |
| 91 | 3.35 to 3.41 | 0.77 | 0.08 | 0.976 | Br 90% |
| 92 | 3.39 to 3.44 | 0.74 | 0.03 | 0.976 | Br 91% |
| 93 | 3.43 to 3.48 | 0.62 | 0.03 | 0.975 | Br 91% |
| 94 | 3.48 to 3.53 | 0.68 | 0.03 | 0.974 | Br 91% |
| 95 | 3.54 to 3.63 | 0.57 | 0.04 | 0.973 | Br 91% |
| 96 | 3.62 to 3.66 | 0.60 | 0.03 | 0.972 | Br 90% |
| 97 | 3.65 to 3.70 | 0.61 | 0.03 | 0.972 | Br 91% |
| 98 | 3.70 to 3.73 | 0.64 | 0.05 | 0.971 | Br 90% |
| 99 | 3.73 to 3.76 | 0.56 | 0.05 | 0.971 | Br 92% |
| 100 | 3.75 to 3.81 | 0.51 | 0.06 | 0.970 | Br 92% |
| 101 | 3.80 to 3.84 | 0.54 | 0.04 | 0.969 | Br 91% |
| 102 | 3.82 to 3.88 | 0.58 | 0.05 | 0.969 | Br 91% |
| 103 | 3.90 to 3.94 | 0.60 | 0.08 | 0.968 | Br 90% |
| 104 | 3.92 to 3.97 | 0.64 | 0.05 | 0.967 | Br 91% |
| 105 | 3.96 to 3.99 | 0.69 | 0.05 | 0.967 | Br 91% |
| 106 | 3.99 to 4.03 | 0.70 | 0.05 | 0.966 | Br 91% |
| 107 | 4.03 to 4.06 | 0.53 | 0.04 | 0.966 | Br 93% |
| 108 | 4.05 to 4.10 | 0.53 | 0.03 | 0.965 | Br 93% |
| 109 | 4.11 to 4.14 | 0.65 | 0.05 | 0.965 | Br 93% |
| 110 | 4.15 to 4.19 | 0.63 | 0.03 | 0.964 | Br 91% |
| 111 | 4.16 to 4.23 | 0.68 | 0.03 | 0.963 | Br 92% |
| 112 | 4.27 to 4.31 | 0.67 | 0.02 | 0.962 | Br 90% |
| 113 | 4.48 to 4.60 | 1.46 | 0.04 | 0.957 | Br 59% |
| 114 | 4.67 to 4.69 | 0.51 | 0.07 | 0.954 | Br 81% |
| 115 | 4.71 to 4.75 | 0.48 | 0.10 | 0.954 | Br 82% |
| 116 | 4.76 to 4.81 | 0.57 | 0.04 | 0.952 | Br 79% |
| 117 | 4.81 to 4.86 | 0.56 | 0.06 | 0.952 | Br 80% |
| 118 | 4.85 to 4.91 | 0.65 | 0.13 | 0.951 | Br 79% |
| 119 | 5.04 to 5.09 | 0.72 | 0.11 | 0.947 | Br 60% |
| 120 | 5.07 to 5.14 | 0.88 | 0.13 | 0.946 | Br 52% |
| 121 | 5.12 to 5.20 | 0.57 | 0.05 | 0.945 | Br 63% |
| 122 | 5.17 to 5.25 | 0.65 | 0.05 | 0.944 | Br 66% |
| 123 | 5.22 to 5.27 | 0.69 | 0.05 | 0.943 | Br 60% |
| 124 | 5.33 to 5.40 | 0.67 | 0.04 | 0.941 | Br 54% |
| 125 | 5.36 to 5.50 | 0.65 | 0.04 | 0.939 | Br 52% |
| 126 | 5.57 to 5.65 | 0.49 | 0.14 | 0.935 | Br 51% |
| 127 | 5.61 to 5.73 | 0.56 | 0.08 | 0.934 | Br 54% |
| 128 | 5.71 to 5.78 | 0.47 | 0.04 | 0.932 | Br 53% |
| 129 | 5.82 to 5.90 | 0.49 | 0.03 | 0.930 | Br 54% |
| 130 | 5.97 to 6.04 | 1.05 | 0.03 | 0.926 | Li 73% |
| 131 | 6.08 to 6.24 | 0.97 | 0.06 | 0.923 | Br 44% |
| 132 | 6.22 to 6.29 | 0.54 | 0.28 | 0.920 | Br 74% |
| 133 | 6.28 to 6.30 | 0.27 | 0.07 | 0.920 | Br 94% |
| 134 | 6.30 to 6.34 | 0.40 | 0.15 | 0.919 | Br 84% |
| 135 | 6.34 to 6.35 | 0.20 | 0.02 | 0.918 | Br 98% |
| 136 | 6.35 to 6.42 | 0.54 | 0.33 | 0.918 | Br 74% |
| 137 | 7.09 to 7.17 | 0.70 | 0.20 | 0.898 | Li 87% |
| 138 | 7.19 to 7.35 | 1.68 | 0.21 | 0.895 | Li 85% |
| 139 | 8.23 to 8.35 | 1.41 | 0.02 | 0.866 | Li 89% |
| 140 | 8.63 to 8.70 | 0.39 | 0.06 | 0.854 | Li 90% |
| 141 | 8.66 to 8.76 | 0.27 | 0.07 | 0.853 | Li 90% |
| 142 | 8.85 to 8.99 | 1.23 | 0.07 | 0.846 | Li 90% |
| 143 | 10.28 to 10.33 | 0.90 | 0.00 | 0.801 | Li 89% |
| 144 | 10.37 to 10.44 | 0.96 | 0.00 | 0.798 | Li 88% |
| 145 | 11.51 to 11.57 | 0.10 | 0.01 | 0.759 | Al 81% |
| 146 | 11.56 to 11.62 | 0.04 | 0.02 | 0.757 | Al 81% |
| 147 | 11.67 to 11.79 | 0.00 | 0.03 | 0.752 | Al 79% |
| 148 | 11.85 to 11.94 | 0.08 | 0.04 | 0.746 | Al 80% |
| 149 | 11.90 to 11.99 | 0.12 | 0.06 | 0.744 | Al 80% |
| 150 | 12.00 to 12.09 | 0.16 | 0.02 | 0.741 | Al 81% |
| 151 | 12.06 to 12.19 | 0.21 | 0.03 | 0.738 | Al 81% |
| 152 | 12.11 to 12.29 | 0.24 | 0.03 | 0.735 | Al 81% |
| 153 | 12.66 to 12.73 | 0.19 | 0.01 | 0.717 | Al 82% |
| 154 | 12.78 to 12.88 | 0.25 | 0.00 | 0.712 | Al 81% |
| 155 | 13.04 to 13.07 | 0.19 | 0.00 | 0.704 | Al 79% |
| 156 | 13.15 to 13.19 | 0.22 | 0.00 | 0.700 | Al 80% |

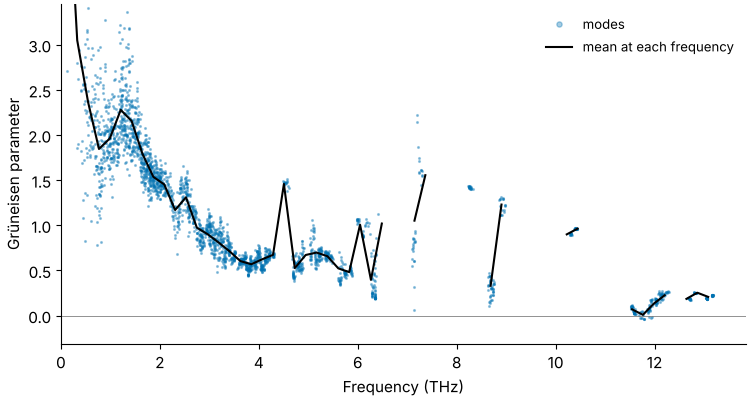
The volume Grüneisen parameters of 2,500 modes of S9 picked at random from the mesh, of which 17 lie outside the plot. A positive one softens as the crystal swells. Modes with a negative one hold 0.3% of the heat capacity at 300 K.

#### Expansion to first order

Warming at a fixed cell builds up a thermal pressure, positive in compression, whose slope with temperature is Σ c·γᵢ/V over the modes, where c is a mode's heat capacity. Letting the cell yield turns that into α = S·Σ c·γ/V. At 300 K, Cv = 2.8580 k per atom and V = 31.373 Å³ per atom, so Cv/V = 1.2577 MPa/K.

| Direction | γ, weighted by heat capacity | Thermal pressure's slope (MPa/K) | α (10⁻⁶/K) |
| --- | --- | --- | --- |
| xx | 1.130 | 1.421 | 18.94 |
| yy | 1.383 | 1.739 | 45.31 |
| zz | 1.148 | 1.444 | 50.86 |
| yz | −0.033 | −0.042 | 11.15 |
| xz | −0.043 | −0.054 | 13.40 |
| xy | 0.170 | 0.213 | 33.09 |

The first three add up to a volume coefficient of 115.1×10⁻⁶/K, and the shears are engineering strains. The tensor's principal values are 10.6, 44.3, 60.2×10⁻⁶/K. Zero-point motion alone swells the static cell by 0.66% in volume. The heat capacity at constant pressure adds T·V·α·C·α, which is 0.1261 k per atom at 300 K.

| T (K) | γ = αBV/Cv | α along a (10⁻⁶/K) | along b | along c | α volume | Volume over the static one (%) | Cp (J/(K mol of atoms)) |
| --- | --- | --- | --- | --- | --- | --- | --- |
| 30 | 1.769 | 6.99 | 18.01 | 24.80 | 59.00 | 0.737 | 8.104 |
| 40 | 1.637 | 9.70 | 21.45 | 30.83 | 72.58 | 0.803 | 10.798 |
| 50 | 1.541 | 11.66 | 24.08 | 34.99 | 81.99 | 0.881 | 12.977 |
| 75 | 1.400 | 14.49 | 28.95 | 40.69 | 95.82 | 1.105 | 16.753 |
| 100 | 1.326 | 15.95 | 32.39 | 43.05 | 102.97 | 1.355 | 19.089 |
| 125 | 1.279 | 16.87 | 34.83 | 44.08 | 107.12 | 1.618 | 20.662 |
| 150 | 1.247 | 17.48 | 36.55 | 44.56 | 109.73 | 1.889 | 21.786 |
| 200 | 1.208 | 18.25 | 38.68 | 44.94 | 112.69 | 2.446 | 23.263 |
| 250 | 1.186 | 18.68 | 39.85 | 45.05 | 114.22 | 3.014 | 24.180 |
| 300 | 1.173 | 18.94 | 40.55 | 45.10 | 115.11 | 3.587 | 24.811 |
| 350 | 1.165 | 19.11 | 40.99 | 45.11 | 115.66 | 4.164 | 25.284 |
| 400 | 1.159 | 19.23 | 41.29 | 45.12 | 116.03 | 4.743 | 25.664 |
| 450 | 1.155 | 19.31 | 41.50 | 45.13 | 116.29 | 5.324 | 25.986 |

Under 30 K the mesh is too coarse for the few modes that count. By 500 K the strain from warming has passed 1.7% in the mean or 3% in one direction, and a theory of first order gives no value.

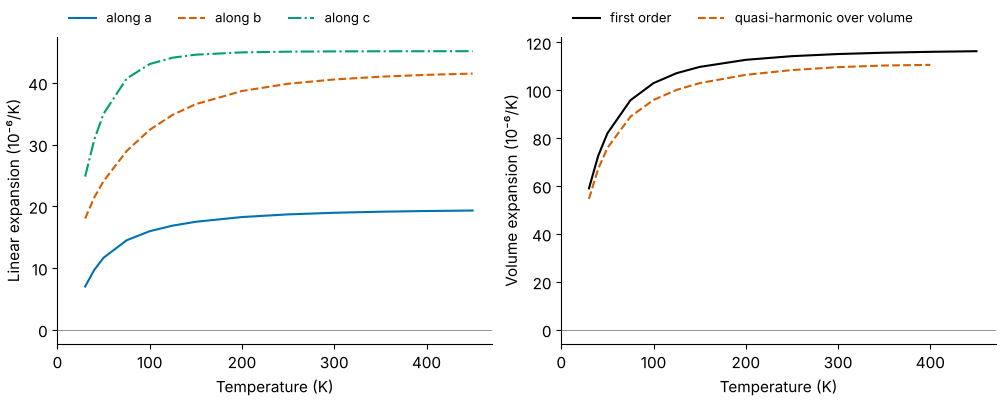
The coefficients of thermal expansion of S9, along the conventional cell's axes to first order (left) and of its volume (right). The first-order curves end before the strain from warming passes 1.7% in the mean or 3% in one direction. The quasi-harmonic curve ends where its least free energy leaves the volumes in the fit, or at 1,000 K.

#### The quasi-harmonic approximation over volume

At each of these volumes the cell's shape and the atoms were relaxed in the static potential, and the phonons were calculated again. Energies are in meV per atom, the static one being measured from the static minimum.

| Change (%) | Volume (Å³/atom) | Static energy | Static pressure (GPa) | Lowest mode (THz) | Mean (THz) | Phonons' free energy at 0 K | 300 K | 600 K | 900 K | In the fit |
| --- | --- | --- | --- | --- | --- | --- | --- | --- | --- | --- |
| −3.5 | 30.275 | 1.72 | 0.529 | 0.09i | 3.918 | 24.31 | −57.11 | −224.77 | −432.33 | yes |
| −2.0 | 30.745 | 0.54 | 0.283 | 0.09i | 3.877 | 24.05 | −58.31 | −227.12 | −435.84 | yes |
| −1.0 | 31.059 | 0.13 | 0.135 | 0.10i | 3.851 | 23.89 | −59.10 | −228.67 | −438.15 | yes |
| 0.0 | 31.373 | 0.00 | 0.000 | 0.11i | 3.825 | 23.73 | −59.93 | −230.31 | −440.61 | yes |
| 1.0 | 31.686 | 0.12 | −0.121 | 0.13i | 3.797 | 23.56 | −60.90 | −232.21 | −443.45 | yes |
| 2.0 | 32.000 | 0.47 | −0.228 | 0.15i | 3.777 | 23.43 | −61.67 | −233.73 | −445.71 | yes |
| 3.5 | 32.471 | 1.35 | −0.368 | 0.16i | 3.751 | 23.27 | −62.71 | −235.76 | −448.74 | yes |
| 5.0 | 32.941 | 2.60 | −0.480 | 0.17i | 3.733 | 23.16 | −63.59 | −237.51 | −451.33 | yes |
| 7.0 | 33.569 | 4.71 | −0.597 | 0.18i | 3.718 | 23.06 | −64.47 | −239.23 | −453.90 | no |
| 9.5 | 34.353 | 7.95 | −0.718 | 0.20i | 3.691 | 22.90 | −65.80 | −241.83 | −457.77 | no |

Modes that are imaginary or under 0.1 THz are left out of the sums, and take their entropy with them. So the fit uses the longest run of volumes round the static one in which a real lowest mode keeps a third of its frequency, the share that is left out changes by under 0.05%, the cell relaxed, and the results lie on smooth curves.

The static energy is fitted by a third-order Birch–Murnaghan curve, which gives the calculated pressures within 0.01 GPa, and the phonons' free energy by a parabola, which misses it at 300 K by at most 0.108 meV per atom. Their sum F is least at the equilibrium volume. There B = V·∂²F/∂V², α = (∂s/∂V)/B with s the entropy, and Cp = Cv + T·V·B·α².

| T (K) | Volume (Å³/atom) | B (GPa) | α volume (10⁻⁶/K) | The same to first order | Cp (J/(K mol of atoms)) |
| --- | --- | --- | --- | --- | --- |
| 0 | 31.5552 | 12.7 | 0.0 | 0.0 | 0.000 |
| 50 | 31.6206 | 12.4 | 75.9 | 82.0 | 13.027 |
| 75 | 31.6866 | 12.2 | 89.0 | 95.8 | 16.770 |
| 100 | 31.7599 | 12.0 | 95.9 | 103.0 | 19.072 |
| 125 | 31.8379 | 11.8 | 100.2 | 107.1 | 20.612 |
| 150 | 31.9192 | 11.6 | 103.0 | 109.7 | 21.703 |
| 200 | 32.0873 | 11.2 | 106.4 | 112.7 | 23.114 |
| 250 | 32.2599 | 10.8 | 108.4 | 114.2 | 23.962 |
| 300 | 32.4366 | 10.5 | 109.6 | 115.1 | 24.520 |
| 350 | 32.6153 | 10.2 | 110.3 | 115.7 | 24.915 |
| 400 | 32.7959 | 9.9 | 110.6 | 116.0 | 25.210 |

By 450 K the least free energy has left the volumes in the fit, and no value is given.

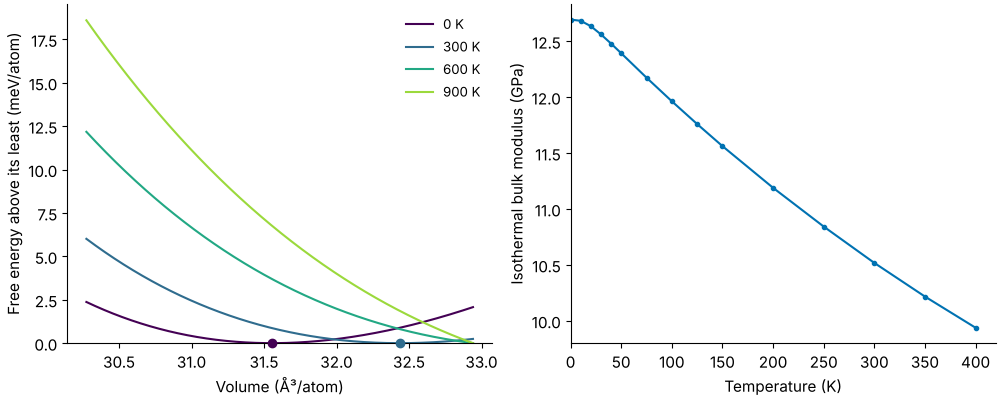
The fitted quasi-harmonic free energy of S9 against volume, each curve measured from its own lowest value, with a dot on each minimum that lies inside the range (left). The bulk modulus is the curvature at the minimum (right).

#### Error bars

The first-order calculation was repeated with a supercell of 104 atoms, a mesh of 6×4×4 and strains of ±1.0%. Its lowest mode is 0.43i THz. At 300 K the two runs give the following.

| Run | α along a (10⁻⁶/K) | along b | along c | α volume | γ = αBV/Cv | Static B (GPa) | Cp (J/(K mol of atoms)) | Entropy (J/(K mol of atoms)) |
| --- | --- | --- | --- | --- | --- | --- | --- | --- |
| Main | 18.94 | 40.55 | 45.10 | 115.11 | 1.17 | 12.82 | 24.81 | 45.46 |
| Repeated | 20.71 | 37.59 | 50.89 | 123.48 | 1.26 | 12.80 | 24.87 | 45.25 |

The fit over volume was repeated without an outer volume.

| Fit | B (GPa) | α volume (10⁻⁶/K) |
| --- | --- | --- |
| All volumes | 10.52 | 109.64 |
| Without the smallest | 11.66 | 95.71 |

The potential was tested against r²SCAN+rVV10 in a cell of 52 atoms of S9, at rest and with every atom moved at random by about 0.06 Å along each axis, one way and then the opposite way. The part of the forces that changes sign is harmonic, and the part that keeps its sign is anharmonic.

| Part | DFT's rms force (eV/Å) | The potential's over DFT's, by least squares | Rms miss |
| --- | --- | --- | --- |
| Harmonic | 0.4660 | 1.00 | 5% |
| Anharmonic | 0.1254 | 1.00 | 3% |

Scaling each set of constants to match DFT gives a further row. The expansion goes as the cubic constants over the square of the harmonic ones, γ as their plain ratio, B as the harmonic ones, and the entropy as −1.5R times their logarithm.

| Value | Source | Arithmetic | Change |
| --- | --- | --- | --- |
| Volume expansion, first order (10⁻⁶/K) | supercell, mesh and strain | 123.48 − 115.11 | 8.37 |
| Volume expansion, first order (10⁻⁶/K) | the two theories | 109.64 − 115.11 | −5.47 |
| Volume expansion, first order (10⁻⁶/K) | the potential against DFT | 115.11 × (1.00²/1.00 − 1) | 0.00 |
| Volume expansion, quasi-harmonic over volume (10⁻⁶/K) | the two theories | 115.11 − 109.64 | 5.47 |
| Volume expansion, quasi-harmonic over volume (10⁻⁶/K) | the fit's range | 95.71 − 109.64 | −13.93 |
| Volume expansion, quasi-harmonic over volume (10⁻⁶/K) | the potential against DFT | 109.64 × (1.00²/1.00 − 1) | 0.00 |
| Grüneisen parameter, αBV/Cv | supercell, mesh and strain | 1.26 − 1.17 | 0.09 |
| Grüneisen parameter, αBV/Cv | the two theories | −5.47 × 0.0102, which is BV/Cv in 10⁶ K | −0.06 |
| Grüneisen parameter, αBV/Cv | the potential against DFT | 1.17 × (1.00/1.00 − 1) | 0.00 |
| Cp (J/(K mol of atoms)) | supercell, mesh and strain | 24.87 − 24.81 | 0.06 |
| Cp (J/(K mol of atoms)) | the expansion's bar | 2 × 10.00/115.11 × 1.05, which is Cp − Cv | 0.18 |
| Vibrational entropy (J/(K mol of atoms)) | supercell, mesh and strain | 45.25 − 45.46 | −0.21 |
| Vibrational entropy (J/(K mol of atoms)) | the potential against DFT | 1.5R × ln 1.00 | 0.00 |
| Static bulk modulus (GPa) | supercell, mesh and strain | 12.80 − 12.82 | −0.02 |
| Static bulk modulus (GPa) | the potential against DFT | 12.82 × (1/1.00 − 1) | 0.00 |
| Bulk modulus, quasi-harmonic over volume (GPa) | the fit's range | 11.66 − 10.52 | 1.14 |
| Bulk modulus, quasi-harmonic over volume (GPa) | the potential against DFT | 10.52 × (1/1.00 − 1) | 0.00 |

A value's bar is the root of the sum of the squares of its changes, and at least one in the last place that is printed.

### The polymorph's values

| At 300 K | Value | Error bar | The bar covers |
| --- | --- | --- | --- |
| Volume expansion, first order (10⁻⁶/K) | 115.1 | ±10.0 | supercell, mesh and strain; the two theories; the potential against DFT |
| Volume expansion, quasi-harmonic over volume (10⁻⁶/K) | 109.6 | ±15.0 | the two theories; the fit's range; the potential against DFT |
| Grüneisen parameter, αBV/Cv | 1.17 | ±0.11 | supercell, mesh and strain; the two theories; the potential against DFT |
| Cp (J/(K mol of atoms)) | 24.81 | ±0.19 | supercell, mesh and strain; the expansion's bar |
| Vibrational entropy (J/(K mol of atoms)) | 45.46 | ±0.21 | supercell, mesh and strain; the potential against DFT |
| Static bulk modulus (GPa) | 12.8 | ±0.1 | supercell, mesh and strain; the potential against DFT |
| Bulk modulus, quasi-harmonic over volume (GPa) | 10.5 | ±1.1 | the fit's range; the potential against DFT |
| Cp (J/(g K)) | 0.286 | ±0.002 | supercell, mesh and strain; the expansion's bar |
| Debye temperature of the hot limit, from the mean square frequency (K) | 307 | not calculated | nothing |

The linear expansion of S9 at 300 K, to first order and in 10⁻⁶/K, is:

| Run | Along a | Along b | Along c | Least principal value | Middle | Greatest |
| --- | --- | --- | --- | --- | --- | --- |
| Main | 18.9 | 40.5 | 45.1 | 10.6 | 44.3 | 60.2 |
| Repeated with other settings | 20.7 | 37.6 | 50.9 | 8.4 | 46.1 | 69.0 |

As a test, six supercells were drawn from the harmonic phonons' own distribution of displacements, with zero-point motion. This is the rms force that the harmonic constants miss in them, as a share of the whole, at the first of 100, 300 and 600 K where it passes 40%. A large share need not shift an element's mean frequency much.

| T (K) | All atoms of S9 | Li | Al | Br | Er | Pb |
| --- | --- | --- | --- | --- | --- | --- |
| 100 | 22% | 42% | 19% | 22% | 17% | 25% |
| 600 | 51% | 80% | 40% | 51% | 40% | 52% |

No bar covers anharmonicity beyond the quasi-harmonic level or the functional's error. The test against DFT enters only as overall ratios of the forces in a fixed cell, and strains nothing, so the potential's error can be far over these bars, most of all in the bulk modulus. With the force constants interpolated between the supercell's own wave vectors, S9 has imaginary modes down to 0.13i THz, which are left out of any sum that meets them. At q = (−3/17, −1/17, 4/17) in the conventional cell's reciprocal axes, interpolation gives 0.13i THz, and a supercell that holds that wave vector gives 0.23 THz. So that mode is an artefact of the interpolation. In S9 51% of the rms force at 600 K isn't harmonic, so its values at that temperature and above are rough. For Li in S9 42% of the rms force isn't harmonic at 100 K, so that element's motion is rough from there. No separate long-range electric term is added to the phonons, so the splitting of longitudinal from transverse optical modes is missing at Γ and rough near it. Values above room temperature assume that the phase survives.

The route over volume fits a parabola to the phonons' free energy and entropy. On the same volumes, other polynomials give:

| T (K) | Fit | Volume expansion (10⁻⁶/K) | Bulk modulus (GPa) |
| --- | --- | --- | --- |
| 300 | Parabola, as above | 109.6 | 10.5 |
| 300 | Cubic | 76.8 | 14.5 |
| 300 | Quartic | 78.6 | 14.1 |
| 400 | Parabola, as above | 110.6 | 9.9 |
| 400 | Cubic | 57.9 | 17.1 |
| 400 | Quartic | 63.0 | 15.7 |

So these quasi-harmonic values hang on the fit's order, which no bar covers. The higher orders also follow the noise more, so they don't replace the parabola's.

Further known sources of error: the cell's limited size.

## Thermal conductivity of the lattice of polymorph S9

The phonons here are calculated in the learned interatomic potential that was used for the structure search.

Phonons carry heat in two ways. Each mode travels as a particle until it is scattered, which gives κ = Σ c·v·v·τ/V from its heat capacity c, group velocity v and lifetime τ. Where branches lie closer together than their widths, heat also passes between them like a wave. That second part, the coherence, comes from the terms of the Green–Kubo formula that join two different branches at one wave vector, each weighted by a Lorentzian of their difference in frequency with the sum of their widths. It is negligible in simple crystals, but its share grows with temperature, and it can dominate in large or soft cells. Both need the modes' widths, and so the cubic part of the energy.

### Polymorph S9

The structure (52 atoms in the primitive cell) is at rest in the potential, and its harmonic constants come from a supercell of 260 atoms.

#### How anharmonic it is

Six supercells were drawn at each temperature from the harmonic phonons' own distribution of displacements, with zero-point motion and without modes under 0.3 THz. The measure is the rms of the force that the harmonic constants miss, over the rms of the whole force. Perturbation theory is taken here to be rough where that passes 0.4.

| T (K) | All atoms | Li | Al | Br | Er | Pb |
| --- | --- | --- | --- | --- | --- | --- |
| 100 | 0.219 | 0.420 | 0.186 | 0.224 | 0.174 | 0.249 |
| 300 | 0.358 | 0.604 | 0.288 | 0.368 | 0.254 | 0.414 |
| 600 | 0.509 | 0.799 | 0.399 | 0.513 | 0.397 | 0.521 |

#### Third-order force constants

Each atom of the primitive cell was moved by ±0.03 Å along each axis, together with each atom within 6.85 Å of it, in a supercell of 104 atoms. That took 84,096 supercells. From the force F on a third atom, Φ = −[F(+,+) − F(+,−) − F(−,+) + F(−,−)]/(4h²), where h is the step. The constants were kept for the 56,434 ordered sets of three atoms, the first in the primitive cell, that all lie within that range of one another. They should not depend on the order of the three, and averaging over the orders changed them by 2.11%. They should also sum to zero over any one atom, since moving the whole crystal costs nothing. The cut-off breaks that rule slightly, and restoring it changed them by 0.97%.

#### Widths

A mode decays into two others, or merges with one, at a rate given by the golden rule, and its width is that rate over 2π. The sum runs over a mesh of 80 wave vectors, of which 42 are distinct, with tetrahedra for the conservation of energy. Natural isotopes add a width that doesn't depend on temperature. Widths here are full widths in THz, and a lifetime is τ = 1/(2π × width). These are the optical modes at Γ. The rule fails for a mode that is wider than its frequency, and overstates the isotopes' width in a flat branch. No separate long-range electric term is added to the phonons, so the splitting of longitudinal from transverse optical modes is missing at Γ and rough near it.

| Mode | THz | Width at 100 K | 300 K | 600 K | From isotopes | Lifetime at 300 K (ps) |
| --- | --- | --- | --- | --- | --- | --- |
| 4 | 0.56 | 0.0159 | 0.0499 | 0.1003 | 0.0000 | 3.19 |
| 5 | 0.64 | 0.0181 | 0.0566 | 0.1137 | 0.0000 | 2.81 |
| 6 | 0.69 | 0.0142 | 0.0445 | 0.0894 | 0.0000 | 3.57 |
| 7 | 0.73 | 0.0168 | 0.0524 | 0.1053 | 0.0000 | 3.03 |
| 8 | 0.74 | 0.0154 | 0.0482 | 0.0969 | 0.0001 | 3.30 |
| 9 | 0.76 | 0.0222 | 0.0699 | 0.1406 | 0.0001 | 2.27 |
| 10 | 0.81 | 0.0184 | 0.0580 | 0.1167 | 0.0000 | 2.74 |
| 11 | 0.87 | 0.0205 | 0.0650 | 0.1307 | 0.0000 | 2.45 |
| 12 | 0.88 | 0.0203 | 0.0643 | 0.1293 | 0.0000 | 2.47 |
| 13 | 0.91 | 0.0201 | 0.0631 | 0.1268 | 0.0001 | 2.52 |
| 14 | 0.94 | 0.0193 | 0.0608 | 0.1222 | 0.0001 | 2.62 |
| 15 | 0.97 | 0.0214 | 0.0672 | 0.1350 | 0.0001 | 2.36 |
| 16 | 0.99 | 0.0203 | 0.0640 | 0.1287 | 0.0001 | 2.48 |
| 17 | 1.01 | 0.0237 | 0.0758 | 0.1527 | 0.0001 | 2.10 |
| 18 | 1.02 | 0.0188 | 0.0593 | 0.1194 | 0.0000 | 2.68 |
| 19 | 1.07 | 0.0235 | 0.0734 | 0.1474 | 0.0001 | 2.17 |
| 20 | 1.09 | 0.0304 | 0.0968 | 0.1948 | 0.0001 | 1.64 |
| 21 | 1.13 | 0.0219 | 0.0701 | 0.1412 | 0.0001 | 2.27 |
| 22 | 1.14 | 0.0225 | 0.0713 | 0.1435 | 0.0001 | 2.23 |
| 23 | 1.23 | 0.0306 | 0.0955 | 0.1919 | 0.0003 | 1.66 |
| 24 | 1.25 | 0.0279 | 0.0875 | 0.1759 | 0.0003 | 1.81 |
| 25 | 1.26 | 0.0258 | 0.0808 | 0.1622 | 0.0002 | 1.96 |
| 26 | 1.29 | 0.0238 | 0.0745 | 0.1497 | 0.0002 | 2.13 |
| 27 | 1.30 | 0.0400 | 0.1255 | 0.2521 | 0.0002 | 1.27 |
| 28 | 1.30 | 0.0256 | 0.0809 | 0.1628 | 0.0004 | 1.96 |
| 29 | 1.34 | 0.0252 | 0.0800 | 0.1611 | 0.0002 | 1.98 |
| 30 | 1.37 | 0.0314 | 0.1000 | 0.2014 | 0.0005 | 1.58 |
| 31 | 1.37 | 0.0333 | 0.1067 | 0.2150 | 0.0003 | 1.49 |
| 32 | 1.42 | 0.0281 | 0.0910 | 0.1837 | 0.0003 | 1.74 |
| 33 | 1.44 | 0.0399 | 0.1275 | 0.2571 | 0.0002 | 1.25 |
| 34 | 1.45 | 0.0372 | 0.1186 | 0.2388 | 0.0003 | 1.34 |
| 35 | 1.50 | 0.0315 | 0.1034 | 0.2094 | 0.0004 | 1.53 |
| 36 | 1.52 | 0.0432 | 0.1381 | 0.2783 | 0.0002 | 1.15 |
| 37 | 1.53 | 0.0378 | 0.1182 | 0.2375 | 0.0002 | 1.34 |
| 38 | 1.56 | 0.0363 | 0.1183 | 0.2391 | 0.0003 | 1.34 |
| 39 | 1.62 | 0.0353 | 0.1118 | 0.2250 | 0.0003 | 1.42 |
| 40 | 1.63 | 0.0349 | 0.1094 | 0.2199 | 0.0005 | 1.45 |
| 41 | 1.65 | 0.0276 | 0.0922 | 0.1869 | 0.0002 | 1.72 |
| 42 | 1.67 | 0.0345 | 0.1080 | 0.2170 | 0.0002 | 1.47 |
| 43 | 1.68 | 0.0328 | 0.1035 | 0.2083 | 0.0007 | 1.53 |
| 44 | 1.71 | 0.0403 | 0.1251 | 0.2513 | 0.0004 | 1.27 |
| 45 | 1.73 | 0.0392 | 0.1222 | 0.2455 | 0.0004 | 1.30 |
| 46 | 1.75 | 0.0368 | 0.1166 | 0.2347 | 0.0002 | 1.36 |
| 47 | 1.76 | 0.0420 | 0.1386 | 0.2802 | 0.0004 | 1.14 |
| 48 | 1.78 | 0.0408 | 0.1290 | 0.2596 | 0.0007 | 1.23 |
| 49 | 1.81 | 0.0397 | 0.1246 | 0.2505 | 0.0006 | 1.27 |
| 50 | 1.84 | 0.0455 | 0.1430 | 0.2874 | 0.0005 | 1.11 |
| 51 | 1.85 | 0.0396 | 0.1241 | 0.2493 | 0.0004 | 1.28 |
| 52 | 1.88 | 0.0459 | 0.1423 | 0.2857 | 0.0008 | 1.11 |
| 53 | 1.92 | 0.0405 | 0.1254 | 0.2517 | 0.0004 | 1.26 |
| 54 | 1.95 | 0.0378 | 0.1170 | 0.2349 | 0.0009 | 1.35 |
| 55 | 1.97 | 0.0435 | 0.1354 | 0.2717 | 0.0009 | 1.17 |
| 56 | 1.97 | 0.0349 | 0.1088 | 0.2185 | 0.0017 | 1.44 |
| 57 | 2.00 | 0.0470 | 0.1480 | 0.2975 | 0.0009 | 1.07 |
| 58 | 2.02 | 0.0342 | 0.1102 | 0.2224 | 0.0012 | 1.43 |
| 59 | 2.05 | 0.0534 | 0.1696 | 0.3418 | 0.0006 | 0.935 |
| 60 | 2.08 | 0.0543 | 0.1657 | 0.3321 | 0.0010 | 0.955 |
| 61 | 2.12 | 0.0538 | 0.1688 | 0.3392 | 0.0000 | 0.943 |
| 62 | 2.20 | 0.0527 | 0.1623 | 0.3255 | 0.0008 | 0.976 |
| 63 | 2.25 | 0.0740 | 0.2383 | 0.4803 | 0.0004 | 0.667 |
| 64 | 2.30 | 0.0636 | 0.2036 | 0.4103 | 0.0002 | 0.781 |
| 65 | 2.38 | 0.0888 | 0.2812 | 0.5659 | 0.0010 | 0.564 |
| 66 | 2.41 | 0.0794 | 0.2471 | 0.4965 | 0.0009 | 0.642 |
| 67 | 2.44 | 0.0642 | 0.1975 | 0.3965 | 0.0006 | 0.803 |
| 68 | 2.49 | 0.0710 | 0.2212 | 0.4443 | 0.0006 | 0.718 |
| 69 | 2.54 | 0.0751 | 0.2302 | 0.4616 | 0.0024 | 0.684 |
| 70 | 2.57 | 0.0852 | 0.2846 | 0.5763 | 0.0011 | 0.557 |
| 71 | 2.60 | 0.0775 | 0.2444 | 0.4918 | 0.0013 | 0.648 |
| 72 | 2.63 | 0.0678 | 0.2071 | 0.4152 | 0.0000 | 0.769 |
| 73 | 2.65 | 0.0717 | 0.2222 | 0.4469 | 0.0011 | 0.713 |
| 74 | 2.73 | 0.0691 | 0.2179 | 0.4385 | 0.0008 | 0.728 |
| 75 | 2.79 | 0.0609 | 0.1878 | 0.3770 | 0.0010 | 0.843 |
| 76 | 2.82 | 0.0706 | 0.2174 | 0.4362 | 0.0022 | 0.725 |
| 77 | 2.84 | 0.0732 | 0.2262 | 0.4539 | 0.0029 | 0.695 |
| 78 | 2.89 | 0.0894 | 0.2781 | 0.5586 | 0.0021 | 0.568 |
| 79 | 2.96 | 0.0812 | 0.2489 | 0.4992 | 0.0021 | 0.634 |
| 80 | 2.98 | 0.0622 | 0.1898 | 0.3804 | 0.0055 | 0.815 |
| 81 | 3.03 | 0.0901 | 0.2749 | 0.5512 | 0.0005 | 0.578 |
| 82 | 3.04 | 0.0568 | 0.1724 | 0.3454 | 0.0016 | 0.915 |
| 83 | 3.05 | 0.0430 | 0.1316 | 0.2639 | 0.0027 | 1.18 |
| 84 | 3.10 | 0.0606 | 0.1885 | 0.3789 | 0.0022 | 0.834 |
| 85 | 3.14 | 0.0693 | 0.2117 | 0.4245 | 0.0002 | 0.751 |
| 86 | 3.17 | 0.0577 | 0.1760 | 0.3528 | 0.0016 | 0.896 |
| 87 | 3.21 | 0.0723 | 0.2179 | 0.4364 | 0.0030 | 0.720 |
| 88 | 3.26 | 0.0428 | 0.1293 | 0.2589 | 0.0033 | 1.20 |
| 89 | 3.33 | 0.0555 | 0.1673 | 0.3350 | 0.0012 | 0.944 |
| 90 | 3.35 | 0.0613 | 0.1840 | 0.3682 | 0.0025 | 0.853 |
| 91 | 3.38 | 0.0601 | 0.1781 | 0.3558 | 0.0042 | 0.873 |
| 92 | 3.40 | 0.0671 | 0.2020 | 0.4044 | 0.0008 | 0.785 |
| 93 | 3.43 | 0.0574 | 0.1688 | 0.3370 | 0.0009 | 0.938 |
| 94 | 3.50 | 0.0640 | 0.1886 | 0.3768 | 0.0150 | 0.781 |
| 95 | 3.56 | 0.0717 | 0.2134 | 0.4268 | 0.0018 | 0.740 |
| 96 | 3.63 | 0.0716 | 0.2194 | 0.4404 | 0.0023 | 0.718 |
| 97 | 3.68 | 0.0813 | 0.2444 | 0.4893 | 0.0075 | 0.632 |
| 98 | 3.72 | 0.0989 | 0.3145 | 0.6337 | 0.0131 | 0.486 |
| 99 | 3.74 | 0.0744 | 0.2184 | 0.4361 | 0.0092 | 0.699 |
| 100 | 3.78 | 0.0756 | 0.2244 | 0.4486 | 0.0047 | 0.695 |
| 101 | 3.81 | 0.0638 | 0.1890 | 0.3777 | 0.0052 | 0.819 |
| 102 | 3.88 | 0.1035 | 0.3058 | 0.6111 | 0.0000 | 0.520 |
| 103 | 3.90 | 0.1052 | 0.3125 | 0.6248 | 0.0007 | 0.508 |
| 104 | 3.94 | 0.0873 | 0.2598 | 0.5196 | 0.0063 | 0.598 |
| 105 | 3.95 | 0.0818 | 0.2381 | 0.4751 | 0.0038 | 0.658 |
| 106 | 3.99 | 0.1227 | 0.3724 | 0.7465 | 0.0078 | 0.419 |
| 107 | 4.05 | 0.0634 | 0.1888 | 0.3776 | 0.0120 | 0.792 |
| 108 | 4.05 | 0.0572 | 0.1767 | 0.3547 | 0.0428 | 0.725 |
| 109 | 4.12 | 0.0954 | 0.2982 | 0.5999 | 0.0353 | 0.477 |
| 110 | 4.15 | 0.0651 | 0.1931 | 0.3861 | 0.0036 | 0.809 |
| 111 | 4.21 | 0.0911 | 0.2772 | 0.5558 | 0.0105 | 0.553 |
| 112 | 4.30 | 0.1045 | 0.3622 | 0.7397 | 0.0293 | 0.406 |
| 113 | 4.48 | 0.3458 | 1.0786 | 2.1684 | 0.0000 | 0.148 |
| 114 | 4.69 | 0.0473 | 0.1443 | 0.2894 | 0.0570 | 0.791 |
| 115 | 4.72 | 0.0478 | 0.1496 | 0.3010 | 0.0249 | 0.912 |
| 116 | 4.80 | 0.0907 | 0.2768 | 0.5553 | 0.0141 | 0.547 |
| 117 | 4.81 | 0.0745 | 0.2220 | 0.4440 | 0.0000 | 0.717 |
| 118 | 4.89 | 0.1475 | 0.4476 | 0.8973 | 0.0140 | 0.345 |
| 119 | 5.05 | 0.0875 | 0.2925 | 0.5956 | 0.0215 | 0.507 |
| 120 | 5.11 | 0.2733 | 0.8117 | 1.6254 | 0.2630 | 0.148 |
| 121 | 5.14 | 0.0522 | 0.1585 | 0.3182 | 0.0051 | 0.973 |
| 122 | 5.18 | 0.1030 | 0.3472 | 0.7083 | 0.0091 | 0.447 |
| 123 | 5.26 | 0.0995 | 0.3445 | 0.7051 | 0.0179 | 0.439 |
| 124 | 5.33 | 0.1740 | 0.7037 | 1.4684 | 0.0071 | 0.224 |
| 125 | 5.45 | 0.1228 | 0.3590 | 0.7167 | 0.0065 | 0.435 |
| 126 | 5.59 | 0.1818 | 0.5242 | 1.0453 | 0.0071 | 0.300 |
| 127 | 5.61 | 0.1923 | 0.5622 | 1.1230 | 0.0147 | 0.276 |
| 128 | 5.72 | 0.0675 | 0.1914 | 0.3811 | 0.0043 | 0.813 |
| 129 | 5.85 | 0.0841 | 0.2418 | 0.4820 | 0.0502 | 0.545 |
| 130 | 5.98 | 0.0862 | 0.2759 | 0.5605 | 0.4265 | 0.227 |
| 131 | 6.07 | 0.2784 | 0.8018 | 1.5984 | 0.0000 | 0.199 |
| 132 | 6.26 | 0.2769 | 0.7800 | 1.5510 | 0.0730 | 0.187 |
| 133 | 6.28 | 0.0188 | 0.0553 | 0.1109 | 0.0667 | 1.30 |
| 134 | 6.30 | 0.0615 | 0.1761 | 0.3511 | 0.0297 | 0.773 |
| 135 | 6.34 | 0.0130 | 0.0367 | 0.0733 | 0.3038 | 0.467 |
| 136 | 6.35 | 0.0346 | 0.1130 | 0.2303 | 0.0591 | 0.925 |
| 137 | 7.10 | 0.4028 | 1.1132 | 2.2094 | 0.0000 | 0.143 |
| 138 | 7.22 | 0.3324 | 0.9187 | 1.8234 | 0.4162 | 0.119 |
| 139 | 8.23 | 0.1233 | 0.3364 | 0.6669 | 0.0000 | 0.473 |
| 140 | 8.64 | 0.2307 | 0.6013 | 1.1839 | the rule fails | none |
| 141 | 8.66 | 0.3540 | 0.8892 | 1.7429 | 0.8870 | 0.0896 |
| 142 | 8.85 | 0.2267 | 0.6103 | 1.2087 | 0.0000 | 0.261 |
| 143 | 10.28 | 0.2309 | 0.5758 | 1.1296 | 0.0000 | 0.276 |
| 144 | 10.37 | 0.6173 | 1.4130 | 2.7371 | 0.2173 | 0.0976 |
| 145 | 11.52 | 0.0428 | 0.1337 | 0.2696 | 0.0026 | 1.17 |
| 146 | 11.58 | 0.0349 | 0.1068 | 0.2148 | 0.0115 | 1.34 |
| 147 | 11.67 | 0.0379 | 0.1053 | 0.2093 | 0.0003 | 1.51 |
| 148 | 11.89 | 0.0375 | 0.0978 | 0.1928 | 0.0029 | 1.58 |
| 149 | 11.95 | 0.0624 | 0.1708 | 0.3391 | 0.0055 | 0.903 |
| 150 | 12.03 | 0.1287 | 0.2959 | 0.5732 | 0.0034 | 0.532 |
| 151 | 12.08 | 0.0521 | 0.1352 | 0.2661 | 0.0012 | 1.17 |
| 152 | 12.10 | 0.0534 | 0.1398 | 0.2753 | 0.0019 | 1.12 |
| 153 | 12.66 | 0.0452 | 0.1194 | 0.2349 | 0.0000 | 1.33 |
| 154 | 12.81 | 0.0631 | 0.1613 | 0.3157 | 0.0091 | 0.934 |
| 155 | 13.06 | 0.0847 | 0.2075 | 0.4036 | 0.0399 | 0.643 |
| 156 | 13.16 | 0.1679 | 0.3767 | 0.7242 | 0.0461 | 0.376 |

Over the whole mesh at 300 K, with the branches numbered by frequency and the means weighted by heat capacity:

| Branch | Mean THz | Heat capacity (kJ/(m³ K)) | Mean speed (km/s) | Mean width (THz) | Particle conductivity (mW/(m K)) |
| --- | --- | --- | --- | --- | --- |
| 1 | 0.34 | 7.9 | 1.058 | 0.0300 | 25.0 |
| 2 | 0.43 | 8.4 | 0.933 | 0.0307 | 22.4 |
| 3 | 0.51 | 8.4 | 0.700 | 0.0384 | 12.0 |
| 4 | 0.58 | 8.5 | 0.417 | 0.0434 | 2.3 |
| 5 | 0.63 | 8.5 | 0.423 | 0.0440 | 2.6 |
| 6 | 0.68 | 8.5 | 0.343 | 0.0474 | 1.4 |
| 7 | 0.71 | 8.5 | 0.273 | 0.0499 | 0.9 |
| 8 | 0.75 | 8.5 | 0.234 | 0.0516 | 0.6 |
| 9 | 0.78 | 8.5 | 0.237 | 0.0528 | 0.7 |
| 10 | 0.81 | 8.5 | 0.251 | 0.0534 | 0.7 |
| 11 | 0.84 | 8.5 | 0.303 | 0.0560 | 1.0 |
| 12 | 0.87 | 8.4 | 0.278 | 0.0572 | 0.8 |
| 13 | 0.90 | 8.4 | 0.303 | 0.0600 | 0.8 |
| 14 | 0.94 | 8.4 | 0.230 | 0.0624 | 0.5 |
| 15 | 0.96 | 8.4 | 0.227 | 0.0621 | 0.5 |
| 16 | 0.99 | 8.4 | 0.223 | 0.0646 | 0.5 |
| 17 | 1.02 | 8.4 | 0.245 | 0.0638 | 0.6 |
| 18 | 1.04 | 8.4 | 0.241 | 0.0646 | 0.6 |
| 19 | 1.07 | 8.4 | 0.192 | 0.0684 | 0.3 |
| 20 | 1.10 | 8.4 | 0.248 | 0.0732 | 0.5 |
| 21 | 1.14 | 8.4 | 0.235 | 0.0778 | 0.4 |
| 22 | 1.18 | 8.4 | 0.205 | 0.0808 | 0.3 |
| 23 | 1.21 | 8.4 | 0.164 | 0.0834 | 0.2 |
| 24 | 1.24 | 8.4 | 0.160 | 0.0846 | 0.2 |
| 25 | 1.25 | 8.4 | 0.158 | 0.0884 | 0.2 |
| 26 | 1.28 | 8.4 | 0.159 | 0.0857 | 0.2 |
| 27 | 1.30 | 8.4 | 0.160 | 0.0857 | 0.2 |
| 28 | 1.32 | 8.4 | 0.138 | 0.0853 | 0.1 |
| 29 | 1.34 | 8.4 | 0.138 | 0.0921 | 0.1 |
| 30 | 1.37 | 8.4 | 0.159 | 0.0968 | 0.2 |
| 31 | 1.39 | 8.4 | 0.133 | 0.1001 | 0.1 |
| 32 | 1.41 | 8.4 | 0.145 | 0.1025 | 0.1 |
| 33 | 1.44 | 8.4 | 0.138 | 0.1054 | 0.1 |
| 34 | 1.46 | 8.4 | 0.149 | 0.1075 | 0.1 |
| 35 | 1.49 | 8.4 | 0.152 | 0.1055 | 0.1 |
| 36 | 1.51 | 8.4 | 0.147 | 0.1132 | 0.1 |
| 37 | 1.54 | 8.4 | 0.120 | 0.1182 | 0.1 |
| 38 | 1.56 | 8.4 | 0.125 | 0.1153 | 0.1 |
| 39 | 1.59 | 8.4 | 0.123 | 0.1153 | 0.1 |
| 40 | 1.62 | 8.4 | 0.138 | 0.1115 | 0.1 |
| 41 | 1.64 | 8.4 | 0.124 | 0.1181 | 0.1 |
| 42 | 1.66 | 8.4 | 0.120 | 0.1182 | 0.1 |
| 43 | 1.69 | 8.4 | 0.101 | 0.1177 | 0.1 |
| 44 | 1.71 | 8.4 | 0.129 | 0.1193 | 0.1 |
| 45 | 1.73 | 8.4 | 0.135 | 0.1201 | 0.1 |
| 46 | 1.75 | 8.4 | 0.138 | 0.1184 | 0.1 |
| 47 | 1.77 | 8.4 | 0.127 | 0.1211 | 0.1 |
| 48 | 1.79 | 8.4 | 0.104 | 0.1212 | 0.1 |
| 49 | 1.81 | 8.4 | 0.101 | 0.1196 | 0.0 |
| 50 | 1.83 | 8.4 | 0.107 | 0.1221 | 0.1 |
| 51 | 1.85 | 8.4 | 0.107 | 0.1189 | 0.1 |
| 52 | 1.88 | 8.4 | 0.129 | 0.1188 | 0.1 |
| 53 | 1.90 | 8.4 | 0.118 | 0.1212 | 0.1 |
| 54 | 1.93 | 8.4 | 0.134 | 0.1198 | 0.1 |
| 55 | 1.95 | 8.4 | 0.104 | 0.1226 | 0.0 |
| 56 | 1.98 | 8.4 | 0.100 | 0.1256 | 0.0 |
| 57 | 2.00 | 8.4 | 0.098 | 0.1348 | 0.0 |
| 58 | 2.02 | 8.4 | 0.112 | 0.1437 | 0.0 |
| 59 | 2.05 | 8.4 | 0.166 | 0.1588 | 0.1 |
| 60 | 2.09 | 8.4 | 0.128 | 0.1583 | 0.1 |
| 61 | 2.15 | 8.4 | 0.144 | 0.1740 | 0.1 |
| 62 | 2.21 | 8.4 | 0.112 | 0.1813 | 0.0 |
| 63 | 2.26 | 8.4 | 0.192 | 0.2021 | 0.1 |
| 64 | 2.33 | 8.4 | 0.206 | 0.2109 | 0.1 |
| 65 | 2.37 | 8.4 | 0.138 | 0.2135 | 0.1 |
| 66 | 2.42 | 8.4 | 0.175 | 0.2477 | 0.1 |
| 67 | 2.46 | 8.4 | 0.144 | 0.2366 | 0.1 |
| 68 | 2.51 | 8.4 | 0.121 | 0.2273 | 0.0 |
| 69 | 2.54 | 8.3 | 0.120 | 0.2392 | 0.0 |
| 70 | 2.57 | 8.3 | 0.125 | 0.2363 | 0.0 |
| 71 | 2.60 | 8.3 | 0.128 | 0.2316 | 0.0 |
| 72 | 2.66 | 8.3 | 0.138 | 0.2093 | 0.0 |
| 73 | 2.70 | 8.3 | 0.116 | 0.2152 | 0.0 |
| 74 | 2.74 | 8.3 | 0.081 | 0.2101 | 0.0 |
| 75 | 2.80 | 8.3 | 0.127 | 0.2587 | 0.0 |
| 76 | 2.83 | 8.3 | 0.119 | 0.2406 | 0.0 |
| 77 | 2.85 | 8.3 | 0.130 | 0.2350 | 0.0 |
| 78 | 2.89 | 8.3 | 0.164 | 0.2282 | 0.1 |
| 79 | 2.95 | 8.3 | 0.098 | 0.2446 | 0.0 |
| 80 | 2.98 | 8.3 | 0.117 | 0.2186 | 0.0 |
| 81 | 3.01 | 8.3 | 0.105 | 0.2277 | 0.0 |
| 82 | 3.04 | 8.3 | 0.106 | 0.2140 | 0.0 |
| 83 | 3.08 | 8.3 | 0.114 | 0.1917 | 0.0 |
| 84 | 3.11 | 8.3 | 0.111 | 0.1968 | 0.0 |
| 85 | 3.16 | 8.3 | 0.113 | 0.1785 | 0.0 |
| 86 | 3.20 | 8.3 | 0.125 | 0.1746 | 0.0 |
| 87 | 3.23 | 8.3 | 0.125 | 0.1972 | 0.0 |
| 88 | 3.27 | 8.3 | 0.078 | 0.1608 | 0.0 |
| 89 | 3.31 | 8.3 | 0.085 | 0.1414 | 0.0 |
| 90 | 3.35 | 8.3 | 0.137 | 0.1882 | 0.1 |
| 91 | 3.38 | 8.3 | 0.126 | 0.1874 | 0.0 |
| 92 | 3.41 | 8.3 | 0.108 | 0.1908 | 0.0 |
| 93 | 3.45 | 8.3 | 0.093 | 0.1873 | 0.0 |
| 94 | 3.50 | 8.2 | 0.077 | 0.2015 | 0.0 |
| 95 | 3.59 | 8.2 | 0.185 | 0.2124 | 0.1 |
| 96 | 3.64 | 8.2 | 0.086 | 0.2508 | 0.0 |
| 97 | 3.67 | 8.2 | 0.099 | 0.2572 | 0.0 |
| 98 | 3.72 | 8.2 | 0.086 | 0.2644 | 0.0 |
| 99 | 3.74 | 8.2 | 0.058 | 0.2080 | 0.0 |
| 100 | 3.78 | 8.2 | 0.096 | 0.2343 | 0.0 |
| 101 | 3.82 | 8.2 | 0.084 | 0.2491 | 0.0 |
| 102 | 3.85 | 8.2 | 0.114 | 0.2464 | 0.0 |
| 103 | 3.92 | 8.2 | 0.090 | 0.2649 | 0.0 |
| 104 | 3.95 | 8.2 | 0.095 | 0.2757 | 0.0 |
| 105 | 3.98 | 8.2 | 0.073 | 0.2458 | 0.0 |
| 106 | 4.00 | 8.2 | 0.087 | 0.2891 | 0.0 |
| 107 | 4.05 | 8.2 | 0.055 | 0.2099 | 0.0 |
| 108 | 4.08 | 8.2 | 0.101 | 0.1974 | 0.0 |
| 109 | 4.12 | 8.2 | 0.052 | 0.3335 | 0.0 |
| 110 | 4.16 | 8.2 | 0.065 | 0.2453 | 0.0 |
| 111 | 4.20 | 8.2 | 0.112 | 0.3027 | 0.0 |
| 112 | 4.29 | 8.1 | 0.087 | 0.3256 | 0.0 |
| 113 | 4.54 | 8.1 | 0.288 | 1.1121 | 0.1 |
| 114 | 4.69 | 8.1 | 0.051 | 0.2610 | 0.0 |
| 115 | 4.73 | 8.1 | 0.087 | 0.2724 | 0.0 |
| 116 | 4.79 | 8.1 | 0.098 | 0.2842 | 0.0 |
| 117 | 4.83 | 8.1 | 0.103 | 0.2884 | 0.0 |
| 118 | 4.88 | 8.0 | 0.151 | 0.3130 | 0.0 |
| 119 | 5.06 | 8.0 | 0.105 | 0.5637 | 0.0 |
| 120 | 5.11 | 8.0 | 0.133 | 0.6876 | 0.0 |
| 121 | 5.16 | 8.0 | 0.162 | 0.2779 | 0.1 |
| 122 | 5.21 | 8.0 | 0.136 | 0.3056 | 0.0 |
| 123 | 5.25 | 8.0 | 0.121 | 0.3918 | 0.0 |
| 124 | 5.36 | 8.0 | 0.139 | 0.5437 | 0.0 |
| 125 | 5.44 | 7.9 | 0.262 | 0.4850 | 0.1 |
| 126 | 5.61 | 7.9 | 0.153 | 0.3359 | 0.0 |
| 127 | 5.67 | 7.9 | 0.272 | 0.3875 | 0.1 |
| 128 | 5.75 | 7.9 | 0.120 | 0.2376 | 0.0 |
| 129 | 5.86 | 7.9 | 0.127 | 0.3098 | 0.0 |
| 130 | 6.01 | 7.8 | 0.125 | 1.1715 | 0.0 |
| 131 | 6.13 | 7.8 | 0.308 | 0.9522 | 0.1 |
| 132 | 6.27 | 7.8 | 0.129 | 0.4018 | 0.0 |
| 133 | 6.29 | 7.8 | 0.052 | 0.1884 | 0.0 |
| 134 | 6.32 | 7.8 | 0.107 | 0.2868 | 0.0 |
| 135 | 6.34 | 7.8 | 0.019 | 0.2515 | 0.0 |
| 136 | 6.37 | 7.8 | 0.151 | 0.4130 | 0.0 |
| 137 | 7.13 | 7.6 | 0.148 | 1.9405 | 0.0 |
| 138 | 7.27 | 7.6 | 0.336 | 1.3479 | 0.0 |
| 139 | 8.28 | 7.3 | 0.205 | 1.3816 | 0.0 |
| 140 | 8.66 | 7.2 | 0.128 | the rule fails | 0.0 |
| 141 | 8.71 | 7.2 | 0.183 | 1.8222 | 0.0 |
| 142 | 8.92 | 7.2 | 0.254 | 1.3717 | 0.0 |
| 143 | 10.31 | 6.8 | 0.090 | 4.6865 | 0.0 |
| 144 | 10.40 | 6.8 | 0.117 | 4.5639 | 0.0 |
| 145 | 11.54 | 6.4 | 0.116 | 0.1371 | 0.0 |
| 146 | 11.59 | 6.4 | 0.103 | 0.1306 | 0.0 |
| 147 | 11.72 | 6.4 | 0.244 | 0.1617 | 0.2 |
| 148 | 11.89 | 6.3 | 0.136 | 0.1084 | 0.1 |
| 149 | 11.94 | 6.3 | 0.149 | 0.1249 | 0.1 |
| 150 | 12.03 | 6.3 | 0.161 | 0.6146 | 0.0 |
| 151 | 12.12 | 6.2 | 0.242 | 0.1256 | 0.2 |
| 152 | 12.20 | 6.2 | 0.347 | 0.1245 | 0.4 |
| 153 | 12.70 | 6.1 | 0.107 | 0.1207 | 0.0 |
| 154 | 12.83 | 6.0 | 0.165 | 0.1538 | 0.1 |
| 155 | 13.06 | 6.0 | 0.060 | 0.2966 | 0.0 |
| 156 | 13.17 | 5.9 | 0.071 | 0.3576 | 0.0 |

The heat capacity comes to 1.26 MJ/(m³ K), and the last column to 0.0826 W/(m K). The mean mode moves at 0.16 km/s and has a width of 0.30 THz, against a mean spacing between branches of 13.19/156 = 0.085 THz. Weighted by the particle conductivity, the median speed is 1.20 km/s, the median lifetime 5.8 ps and the median mean free path 7.6 nm.

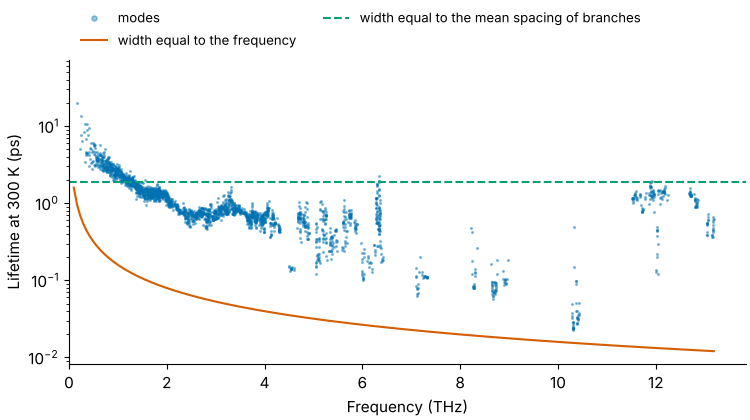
The lifetimes at 300 K of 2,500 modes of S9, picked at random from the mesh's distinct wave vectors. Modes below the dashed line overlap their neighbours, as do some above it where branches crowd. Below the solid line a mode would hardly oscillate, and none of those drawn lies there. The short lifetimes in flat branches from 8.6 THz up are probably artefacts of the rule for isotopes, which fails there.

#### The conductivity

Conductivities are in W/(m K). x, y and z are the Cartesian axes in which the conventional cell's unit vectors are a = (1.000, 0.000, 0.000), b = (−0.131, 0.991, 0.000), c = (−0.235, −0.255, 0.938).

| T (K) | xx | yy | zz | yz | xz | xy | Mean as particles | Mean between branches | Mean in total | Width ÷ frequency, capped at 100%, mean by heat capacity |
| --- | --- | --- | --- | --- | --- | --- | --- | --- | --- | --- |
| 50 | 0.717 | 0.608 | 0.511 | −0.022 | 0.095 | −0.068 | 0.553 | 0.059 | 0.612 | 1.0% |
| 100 | 0.400 | 0.361 | 0.305 | −0.013 | 0.035 | −0.029 | 0.253 | 0.103 | 0.356 | 2.3% |
| 150 | 0.317 | 0.298 | 0.254 | −0.011 | 0.018 | −0.019 | 0.166 | 0.124 | 0.290 | 3.4% |
| 200 | 0.279 | 0.270 | 0.231 | −0.011 | 0.010 | −0.014 | 0.124 | 0.136 | 0.260 | 4.6% |
| 300 | 0.246 | 0.245 | 0.212 | −0.011 | 0.003 | −0.009 | 0.083 | 0.152 | 0.235 | 6.8% |
| 400 | 0.232 | 0.235 | 0.206 | −0.012 | 0.000 | −0.007 | 0.062 | 0.162 | 0.224 | 9.0% |
| 500 | 0.225 | 0.230 | 0.204 | −0.012 | −0.001 | −0.005 | 0.050 | 0.170 | 0.220 | 11.3% |
| 600 | 0.222 | 0.228 | 0.204 | −0.013 | −0.002 | −0.004 | 0.041 | 0.177 | 0.218 | 13.5% |
| 750 | 0.221 | 0.227 | 0.206 | −0.013 | −0.003 | −0.003 | 0.033 | 0.185 | 0.218 | 16.9% |
| 900 | 0.222 | 0.228 | 0.209 | −0.013 | −0.003 | −0.003 | 0.028 | 0.192 | 0.220 | 20.3% |

At 300 K the principal values are 0.209, 0.238 and 0.257, and the terms between branches give 65% of the mean. From 300 to 600 K the mean goes as T to the power −0.11, where particles with a classical heat capacity would give −1. The value at 50 K hangs on few modes, and is the least sure.

With the heat capacity C, the mean conductivity gives the diffusivity κ/C, which sets how fast a change of temperature spreads, and the effusivity √(κC), which sets how much heat a surface takes up.

| T (K) | κ (W/(m K)) | C (MJ/(m³ K)) | Diffusivity (mm²/s) | Effusivity (W √s/(m² K)) |
| --- | --- | --- | --- | --- |
| 100 | 0.356 | 0.995 | 0.357 | 590 |
| 300 | 0.235 | 1.26 | 0.187 | 540 |
| 600 | 0.218 | 1.30 | 0.167 | 530 |

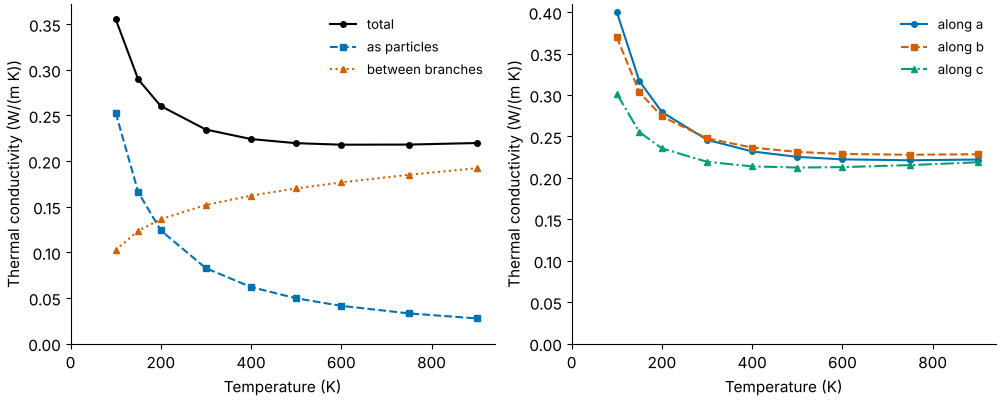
The lattice's thermal conductivity of S9, from the first run (on a mesh, with Lorentzian lines), as the mean over directions with its two parts (left), and in total along the conventional cell's axes (right).

#### Which phonons carry it

| Frequency (THz) | Particle conductivity at 300 K (mW/(m K)) |
| --- | --- |
| 0.00 to 0.66 | 64.3 |
| 0.66 to 1.32 | 11.8 |
| 1.32 to 1.98 | 2.4 |
| 1.98 to 2.64 | 0.9 |
| 2.64 to 3.30 | 0.6 |
| 3.30 to 3.96 | 0.4 |
| 3.96 to 4.62 | 0.2 |
| 4.62 to 5.28 | 0.2 |
| 5.28 to 5.94 | 0.3 |
| 5.94 to 6.60 | 0.1 |
| 6.60 to 7.26 | 0.0 |
| 7.26 to 7.92 | 0.0 |
| 7.92 to 8.58 | 0.0 |
| 8.58 to 9.24 | 0.0 |
| 9.24 to 9.90 | 0.0 |
| 9.90 to 10.56 | 0.0 |
| 10.56 to 11.22 | 0.0 |
| 11.22 to 11.88 | 0.2 |
| 11.88 to 12.53 | 0.8 |
| 12.53 to 13.19 | 0.1 |

| Mean free path up to (nm) | Share of the particle conductivity |
| --- | --- |
| 0.060 | 0.4% |
| 0.12 | 1.8% |
| 0.24 | 5.0% |
| 0.48 | 8.6% |
| 0.96 | 15.0% |
| 1.9 | 23.3% |
| 3.9 | 33.8% |
| 7.7 | 49.8% |
| 15 | 79.9% |
| 31 | 94.6% |

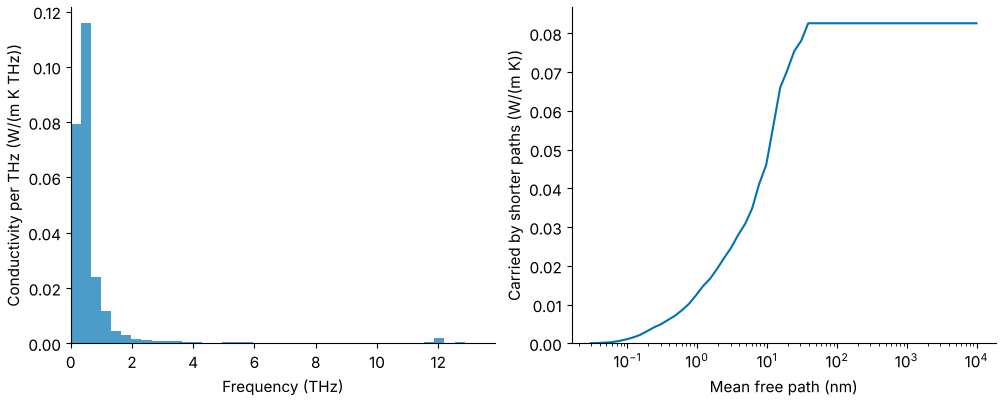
Which phonons of S9 carry the particle part of the conductivity at 300 K, by frequency (left) and accumulated over mean free path (right). Half of it comes from under 0.4 THz, and half from paths shorter than 7.6 nm.

Walls a distance L apart add a rate of about v/L to each mode. This is the mean conductivity with them, taking the terms between branches as unchanged, beside that of an isotopically pure crystal.

| T (K) | Large crystal | L = 10 nm | L = 30 nm | L = 100 nm | L = 1,000 nm | No isotopes |
| --- | --- | --- | --- | --- | --- | --- |
| 100 | 0.356 | 0.199 | 0.250 | 0.302 | 0.348 | 0.356 |
| 300 | 0.235 | 0.202 | 0.217 | 0.227 | 0.234 | 0.235 |
| 600 | 0.218 | 0.207 | 0.213 | 0.216 | 0.218 | 0.218 |

#### Convergence

At 300 K, as means over directions in W/(m K):

| Run | Wave vectors | Range of the constants (Å) | As particles | Between branches | Total |
| --- | --- | --- | --- | --- | --- |
| Main | 80 | 6.85 | 0.083 | 0.152 | 0.235 |
| Coarser mesh | 36 | 6.85 | 0.076 | 0.151 | 0.227 |
| Coarser mesh and shorter range | 36 | 5.62 | 0.074 | 0.151 | 0.225 |

The bar below also uses the test against r²SCAN+rVV10 that was made for the thermal expansion, in which the potential's harmonic forces were 1.00 times DFT's, and its anharmonic ones 1.00 times.

The runs' differences give an error bar on the mean at 300 K. Where the finer mesh gives more, what a mesh misses is taken to go as its spacing. The particle part goes as the harmonic constants to the power 3.5, over the square of the cubic ones, and the coherence roughly as the root of the harmonic ones. Scaling each set to match DFT's forces gives the last two rows.

| Source | Arithmetic | Change (W/(m K)) |
| --- | --- | --- |
| Mesh, carried on to an endless one | (0.235 − 0.227)/(∛(80/36) − 1) | 0.026 |
| Range of the constants | 0.225 − 0.227 | −0.002 |
| The potential against DFT, in the particle part | 0.083 × (1.00²/1.00^3.5 − 1) | 0.000 |
| The potential against DFT, in the coherence | 0.152 × (1/√1.00 − 1) | 0.000 |

The root of the sum of their squares is 0.026 W/(m K).

A finite mesh misses the longest sound waves, and relaxation times treat collisions that keep the crystal momentum as if they resisted the flow. Both tend to make the value too low, and leaving out four-phonon scattering and defects makes it too high.

### The polymorph's values

At 300 K the mean is 0.23 ± 0.03 W/(m K). That bar is the mean's alone, and covers the mesh and the range of the third-order constants, and the potential's difference from DFT. It doesn't cover the harmonic supercell's size, four-phonon scattering, the shift of frequencies with temperature or defects, which may matter more.

At 300 K S9 conducts 0.246, 0.248 and 0.219 W/(m K) along its conventional axes a, b and c. Half of its particle part comes from mean free paths under 7.6 nm, and grains of 30 nm would bring the mean down to 0.217 W/(m K).

With the force constants interpolated between the supercell's own wave vectors, S9 has imaginary modes down to 0.13i THz, which are left out of any sum that meets them. At q = (−3/17, −1/17, 4/17) in the conventional cell's reciprocal axes, interpolation gives 0.13i THz, and a supercell that holds that wave vector gives 0.23 THz. So that mode is an artefact of the interpolation. In S9 51% of the rms force at 600 K isn't harmonic, so its values at that temperature and above are rough. For Li in S9 42% of the rms force isn't harmonic at 100 K, so that element's motion is rough from there. No separate long-range electric term is added to the phonons, so the splitting of longitudinal from transverse optical modes is missing at Γ and rough near it. The values are for a perfect crystal, and assume that the phase survives at each temperature.

The terms between branches here have Lorentzian lines, which overstate the pairs of modes that lie far apart in frequency. A rough test took the modes as damped oscillators instead, with 16 wave vectors, a small supercell and the widths found before. At 300 K it lowers the mean conductivity of S9 by 8%, or 10% in the worst direction. So the values with Lorentzians are probably too high by about that much, which their bars don't cover.

Further known sources of error: the Lorentzian lines, which overstate the terms between branches.

## Powder patterns and thermal motion of polymorph S9

DFT here is VASP in r²SCAN+rVV10.

The phonons here are calculated in the learned interatomic potential that was used for the structure search.

A powder pattern is how a laboratory would recognise the phase. The lines' places follow from the cell by Bragg's law, λ = 2d sin θ, and their strengths from the structure factor F = Σ f·exp(−2π² g·U·g)·exp(2πi g·r), summed over the atoms. Here g is the reciprocal vector of length 1/d, r an atom's place, U its tensor of mean square displacements, and f its scattering strength. For X-rays f starts at the atomic number and falls with sin θ/λ, and for neutrons it's a fixed length, which doesn't grow with the atomic number. Both come from standard tables for neutral, natural atoms. The wavelength is set to λ = 1.5406 Å (copper Kα₁) throughout.

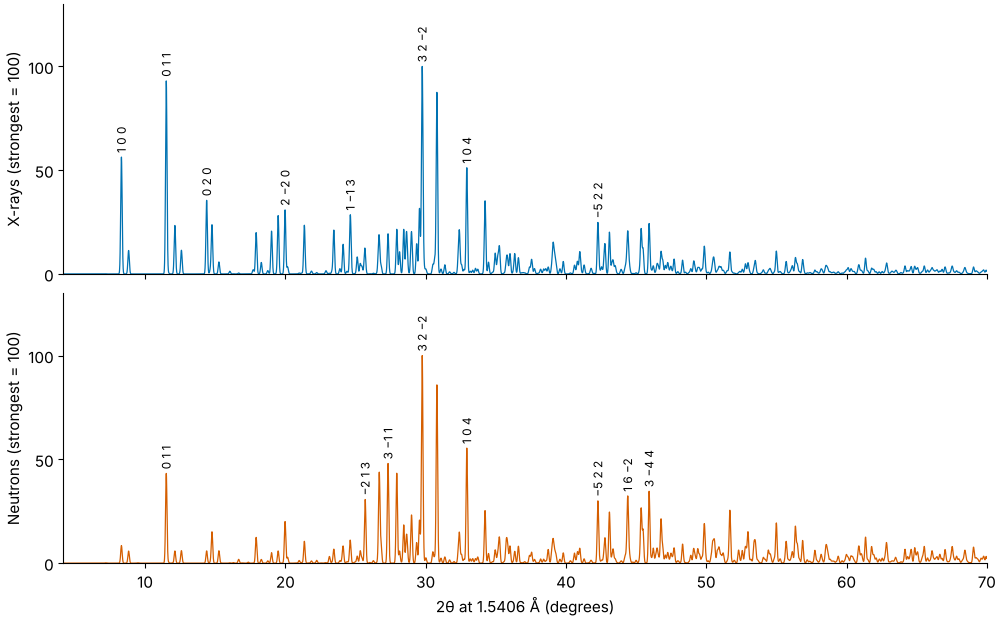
The calculated powder pattern of S9, for X-rays (top) and neutrons (bottom). Lines are given a full width of 0.12°, and some strong peaks are labelled, in the conventional cell of S9, by the reflection that adds the most at their top.

### Polymorph S9

DFT's static cell, in P1, has a = 11.051, b = 12.660 and c = 12.694 Å, with α = 102.8°, β = 103.7° and γ = 97.5°. The thermal strain comes from the learned potential's phonons in twelve strained cells. To first order it is the elastic compliance times Σ E·γ/V, where E is a mode's energy with its zero-point part, γ its Grüneisen tensor and V the volume. At 300 K that gives 0.61%, 1.33% and 1.35% along a, b and c. The cell then has a = 11.119, b = 12.828 and c = 12.865 Å, with α = 102.8°, β = 103.6° and γ = 96.9°, which is 3.6% larger in volume. The fractional coordinates are left as DFT's.

#### Thermal motion

An atom of mass m has U = Σ E·e·e*/(m·ω²), averaged over the mesh's wave vectors and summed over the branches, where E is a mode's energy with its zero-point part and e the atom's part of its eigenvector. These come from the learned potential's harmonic phonons, on a mesh of 8×6×6. A finite mesh misses a little of the longest waves' motion. At 300 K the distinct sites have the following, in Å², with B = 8π²U for the mean.

| Element and Wyckoff letter | x | y | z | Least U | Middle | Greatest | Mean U | B |
| --- | --- | --- | --- | --- | --- | --- | --- | --- |
| Li a | 0.3860 | 0.9302 | 0.5226 | 0.0358 | 0.0458 | 0.0976 | 0.0597 | 4.72 |
| Li a | 0.9541 | 0.8570 | 0.5095 | 0.0373 | 0.0500 | 0.0839 | 0.0571 | 4.50 |
| Li a | 0.6140 | 0.5417 | 0.9872 | 0.0359 | 0.0436 | 0.1292 | 0.0696 | 5.49 |
| Li a | 0.9594 | 0.3547 | 0.0037 | 0.0387 | 0.0463 | 0.0811 | 0.0554 | 4.37 |
| Al a | 0.5113 | 0.7073 | 0.4768 | 0.0240 | 0.0271 | 0.0427 | 0.0312 | 2.47 |
| Al a | 0.4928 | 0.2635 | 0.5190 | 0.0230 | 0.0276 | 0.0412 | 0.0306 | 2.42 |
| Al a | 0.5067 | 0.2121 | 0.9785 | 0.0236 | 0.0276 | 0.0405 | 0.0306 | 2.41 |
| Al a | 0.4864 | 0.7683 | 0.0226 | 0.0242 | 0.0269 | 0.0428 | 0.0313 | 2.47 |
| Br a | 0.1615 | 0.9566 | 0.4815 | 0.0252 | 0.0309 | 0.0450 | 0.0337 | 2.66 |
| Br a | 0.0482 | 0.9025 | 0.7411 | 0.0222 | 0.0292 | 0.0423 | 0.0312 | 2.47 |
| Br a | 0.5058 | 0.8454 | 0.3867 | 0.0279 | 0.0419 | 0.0575 | 0.0424 | 3.35 |
| Br a | 0.7218 | 0.7129 | 0.5688 | 0.0238 | 0.0294 | 0.0792 | 0.0441 | 3.48 |
| Br a | 0.4217 | 0.0362 | 0.8598 | 0.0253 | 0.0315 | 0.0577 | 0.0381 | 3.01 |
| Br a | 0.9875 | 0.3358 | 0.5182 | 0.0232 | 0.0261 | 0.0311 | 0.0268 | 2.12 |
| Br a | 0.2924 | 0.0019 | 0.2326 | 0.0225 | 0.0299 | 0.0462 | 0.0329 | 2.60 |
| Br a | 0.1534 | 0.2004 | 0.7385 | 0.0202 | 0.0259 | 0.0518 | 0.0326 | 2.58 |
| Br a | 0.5041 | 0.1313 | 0.6172 | 0.0278 | 0.0395 | 0.0752 | 0.0475 | 3.75 |
| Br a | 0.2799 | 0.2577 | 0.4327 | 0.0254 | 0.0288 | 0.1000 | 0.0514 | 4.06 |
| Br a | 0.6132 | 0.2371 | 0.3937 | 0.0326 | 0.0353 | 0.0736 | 0.0471 | 3.72 |
| Br a | 0.0170 | 0.6423 | 0.4858 | 0.0226 | 0.0243 | 0.0298 | 0.0256 | 2.02 |
| Br a | 0.7099 | 0.9725 | 0.7683 | 0.0219 | 0.0313 | 0.0467 | 0.0333 | 2.63 |
| Br a | 0.8456 | 0.7807 | 0.2725 | 0.0220 | 0.0229 | 0.0451 | 0.0300 | 2.37 |
| Br a | 0.5768 | 0.9430 | 0.1381 | 0.0266 | 0.0336 | 0.0602 | 0.0401 | 3.17 |
| Br a | 0.8356 | 0.0174 | 0.5170 | 0.0244 | 0.0386 | 0.0457 | 0.0362 | 2.86 |
| Br a | 0.3925 | 0.7486 | 0.6046 | 0.0318 | 0.0437 | 0.0495 | 0.0417 | 3.29 |
| Br a | 0.9461 | 0.0740 | 0.2526 | 0.0238 | 0.0317 | 0.0469 | 0.0341 | 2.69 |
| Br a | 0.1632 | 0.4522 | 0.9840 | 0.0240 | 0.0390 | 0.0544 | 0.0391 | 3.09 |
| Br a | 0.0465 | 0.4008 | 0.2403 | 0.0224 | 0.0283 | 0.0442 | 0.0316 | 2.50 |
| Br a | 0.4982 | 0.3445 | 0.8807 | 0.0279 | 0.0384 | 0.0706 | 0.0456 | 3.60 |
| Br a | 0.7196 | 0.2186 | 0.0667 | 0.0253 | 0.0298 | 0.0856 | 0.0469 | 3.70 |
| Br a | 0.4216 | 0.5322 | 0.3629 | 0.0267 | 0.0356 | 0.0593 | 0.0405 | 3.20 |
| Br a | 0.9843 | 0.8383 | 0.0158 | 0.0239 | 0.0262 | 0.0315 | 0.0272 | 2.15 |
| Br a | 0.2927 | 0.5056 | 0.7333 | 0.0214 | 0.0295 | 0.0468 | 0.0326 | 2.57 |
| Br a | 0.1567 | 0.7035 | 0.2402 | 0.0224 | 0.0252 | 0.0492 | 0.0323 | 2.55 |
| Br a | 0.4895 | 0.6317 | 0.1151 | 0.0283 | 0.0506 | 0.0615 | 0.0468 | 3.70 |
| Br a | 0.2780 | 0.7644 | 0.9285 | 0.0242 | 0.0302 | 0.0963 | 0.0502 | 3.97 |
| Br a | 0.6103 | 0.7247 | 0.8997 | 0.0313 | 0.0409 | 0.0540 | 0.0421 | 3.32 |
| Br a | 0.0120 | 0.1413 | 0.9835 | 0.0226 | 0.0231 | 0.0285 | 0.0247 | 1.95 |
| Br a | 0.7107 | 0.4798 | 0.2662 | 0.0230 | 0.0331 | 0.0461 | 0.0341 | 2.69 |
| Br a | 0.8451 | 0.2807 | 0.7735 | 0.0198 | 0.0238 | 0.0410 | 0.0282 | 2.23 |
| Br a | 0.5782 | 0.4389 | 0.6390 | 0.0251 | 0.0320 | 0.0559 | 0.0376 | 2.97 |
| Br a | 0.8423 | 0.5263 | 0.0197 | 0.0237 | 0.0302 | 0.0396 | 0.0312 | 2.46 |
| Br a | 0.3876 | 0.2372 | 0.1050 | 0.0325 | 0.0353 | 0.0657 | 0.0445 | 3.51 |
| Br a | 0.9440 | 0.5702 | 0.7502 | 0.0234 | 0.0306 | 0.0450 | 0.0330 | 2.60 |
| Er a | 0.0694 | 0.9021 | 0.2523 | 0.0192 | 0.0275 | 0.0280 | 0.0249 | 1.96 |
| Er a | 0.9257 | 0.0772 | 0.7382 | 0.0200 | 0.0227 | 0.0278 | 0.0235 | 1.86 |
| Er a | 0.0745 | 0.4025 | 0.7619 | 0.0207 | 0.0249 | 0.0265 | 0.0240 | 1.90 |
| Er a | 0.9334 | 0.5802 | 0.2475 | 0.0202 | 0.0227 | 0.0284 | 0.0238 | 1.88 |
| Pb a | 0.7867 | 0.4791 | 0.5122 | 0.0253 | 0.0306 | 0.0333 | 0.0297 | 2.35 |
| Pb a | 0.2105 | 0.4814 | 0.4914 | 0.0258 | 0.0298 | 0.0356 | 0.0304 | 2.40 |
| Pb a | 0.7909 | 0.9876 | 0.0137 | 0.0258 | 0.0318 | 0.0356 | 0.0311 | 2.45 |
| Pb a | 0.2176 | 0.9942 | 0.9913 | 0.0245 | 0.0308 | 0.0334 | 0.0295 | 2.33 |

| T (K) | Mean U of Li | Mean U of Al | Mean U of Br | Mean U of Er | Mean U of Pb |
| --- | --- | --- | --- | --- | --- |
| 0 | 0.0129 | 0.0034 | 0.0033 | 0.0017 | 0.0020 |
| 100 | 0.0244 | 0.0113 | 0.0128 | 0.0082 | 0.0102 |
| 200 | 0.0418 | 0.0210 | 0.0249 | 0.0161 | 0.0202 |
| 300 | 0.0604 | 0.0309 | 0.0371 | 0.0240 | 0.0302 |
| 400 | 0.0795 | 0.0410 | 0.0494 | 0.0320 | 0.0402 |
| 600 | 0.1180 | 0.0612 | 0.0740 | 0.0480 | 0.0603 |
| 900 | 0.1762 | 0.0916 | 0.1110 | 0.0719 | 0.0904 |

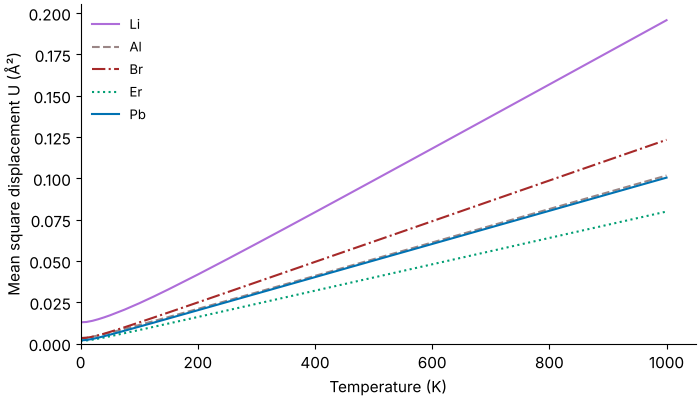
The harmonic mean square displacement along one direction in S9, averaged over directions and over each element's atoms. What remains at 0 K is zero-point motion.

#### The strongest X-ray line, worked through

For 0 1 1, d = 7.6809 Å, so 2θ = 11.51° and sin θ/λ = 0.0651 per Å. Each element's sum is over its atoms in the calculated cell of 52, and holds their phases and thermal factors.

| Element | f (electrons) | Sum, real part | Imaginary part |
| --- | --- | --- | --- |
| Li | 2.55 | −3.171 | 1.604 |
| Al | 12.11 | 1.208 | −0.099 |
| Br | 33.83 | 0.432 | 0.280 |
| Er | 65.93 | 1.931 | −0.118 |
| Pb | 79.98 | 3.935 | −0.304 |

Adding f times each sum gives |F| = 463.6 electrons. The line's strength is |F|² times the number of equivalent reflections, 2, times the Lorentz and polarisation factor (1 + cos²2θ)/(sin²θ·cos θ) = 195.9. Neutrons have the same form without the factor 1 + cos²2θ.

#### Lines

From 2θ = 3.1° to 70°, 335 distinct reflections reach 1% of the strongest for X-rays or for neutrons. These are the 150 strongest. Reflections that overlap are listed apart.

| h k l | d (Å) | 2θ (°) | Equivalents | X-ray F (electrons) | X-ray strength (strongest = 100) | Neutron F (fm) | Neutron strength (strongest = 100) |
| --- | --- | --- | --- | --- | --- | --- | --- |
| 1 0 0 | 10.6257 | 8.31 | 2 | 259.8 | 60.5 | 20.9 | 9.4 |
| 0 1 −1 | 10.0104 | 8.83 | 2 | 123.6 | 12.2 | 18.4 | 6.5 |
| 0 1 1 | 7.6809 | 11.51 | 2 | 463.6 | 100.0 | 65.4 | 48.2 |
| −1 1 1 | 7.2929 | 12.13 | 2 | 244.8 | 25.1 | 25.4 | 6.5 |
| 1 −1 1 | 7.0246 | 12.59 | 2 | 177.9 | 12.3 | 26.6 | 6.7 |
| 0 2 0 | 6.1502 | 14.39 | 2 | 358.3 | 38.0 | 30.2 | 6.6 |
| 1 0 −2 | 5.9929 | 14.77 | 2 | 300.3 | 25.3 | 49.5 | 16.8 |
| 1 −2 0 | 5.8007 | 15.26 | 2 | 154.0 | 6.2 | 32.2 | 6.7 |
| 1 2 0 | 4.9465 | 17.92 | 2 | 336.0 | 21.3 | 54.1 | 13.8 |
| 2 1 −1 | 4.8479 | 18.29 | 2 | 181.1 | 5.9 | 21.0 | 2.0 |
| 2 0 −2 | 4.6635 | 19.01 | 2 | 361.1 | 21.8 | 35.0 | 5.1 |
| 2 −1 1 | 4.5518 | 19.49 | 2 | 436.1 | 30.2 | 40.5 | 6.6 |
| 2 −2 0 | 4.4405 | 19.98 | 2 | 468.5 | 33.1 | 76.4 | 22.2 |
| 1 −2 2 | 4.4009 | 20.16 | 2 | 155.4 | 3.6 | 29.0 | 3.1 |
| 0 1 −3 | 4.1576 | 21.35 | 2 | 437.8 | 25.2 | 59.2 | 11.7 |
| 0 2 2 | 3.8405 | 23.14 | 2 | 57.5 | 0.4 | 35.5 | 3.6 |
| 2 2 −2 | 3.7897 | 23.46 | 2 | 457.6 | 22.6 | 51.9 | 7.5 |
| 2 1 −3 | 3.6873 | 24.12 | 2 | 386.8 | 15.3 | 57.6 | 8.8 |
| 1 −1 3 | 3.6138 | 24.61 | 2 | 424.3 | 17.6 | 62.2 | 9.8 |
| 0 3 1 | 3.6085 | 24.65 | 2 | 393.7 | 15.1 | 34.7 | 3.1 |
| 2 0 2 | 3.5418 | 25.12 | 2 | 272.0 | 6.9 | 26.9 | 1.8 |
| 2 −2 2 | 3.5123 | 25.34 | 2 | 238.3 | 5.2 | 52.1 | 6.5 |
| 3 0 −2 | 3.4958 | 25.46 | 2 | 203.3 | 3.8 | 33.2 | 2.6 |
| 2 −3 1 | 3.4707 | 25.65 | 2 | 296.6 | 7.9 | 31.9 | 2.4 |
| −2 1 3 | 3.4646 | 25.69 | 2 | 277.9 | 6.9 | 117.9 | 32.5 |
| 3 −2 0 | 3.3441 | 26.64 | 2 | 331.2 | 9.1 | 37.8 | 3.1 |
| 0 3 −3 | 3.3368 | 26.69 | 2 | 420.7 | 14.6 | 146.7 | 46.8 |
| 1 2 2 | 3.3210 | 26.82 | 2 | 224.7 | 4.1 | 67.3 | 9.8 |
| 3 −1 1 | 3.2620 | 27.32 | 2 | 513.2 | 20.7 | 160.2 | 53.4 |
| 1 3 1 | 3.1906 | 27.94 | 2 | 555.9 | 23.1 | 155.6 | 48.3 |
| 2 3 −1 | 3.1685 | 28.14 | 2 | 393.4 | 11.4 | 57.1 | 6.4 |
| 1 0 −4 | 3.1362 | 28.44 | 2 | 565.4 | 23.0 | 103.0 | 20.4 |
| 1 −3 3 | 3.1165 | 28.62 | 2 | 417.2 | 12.4 | 60.6 | 7.0 |
| 1 1 3 | 3.1150 | 28.63 | 2 | 289.9 | 6.0 | 52.2 | 5.2 |
| 1 −4 0 | 3.1090 | 28.69 | 2 | 325.7 | 7.5 | 58.1 | 6.4 |
| 0 4 −2 | 3.0818 | 28.95 | 2 | 239.5 | 4.0 | 21.9 | 0.9 |
| −3 2 2 | 3.0790 | 28.98 | 2 | 369.1 | 9.4 | 86.1 | 13.8 |
| 0 4 0 | 3.0751 | 29.01 | 2 | 387.7 | 10.4 | 82.8 | 12.7 |
| 0 2 −4 | 3.0396 | 29.36 | 2 | 481.3 | 15.6 | 74.2 | 10.0 |
| 0 0 4 | 3.0195 | 29.56 | 2 | 713.3 | 33.7 | 113.0 | 22.9 |
| 3 2 −2 | 3.0008 | 29.75 | 2 | 1199.3 | 94.1 | 237.7 | 100.0 |
| 2 0 −4 | 2.9965 | 29.79 | 2 | 334.7 | 7.3 | 66.6 | 7.8 |
| 1 −4 2 | 2.9957 | 29.80 | 2 | 437.1 | 12.5 | 71.8 | 9.1 |
| 2 3 −3 | 2.9277 | 30.51 | 2 | 245.8 | 3.7 | 56.3 | 5.3 |
| 3 1 1 | 2.9151 | 30.64 | 2 | 340.3 | 7.1 | 42.1 | 3.0 |
| −3 3 1 | 2.9017 | 30.79 | 2 | 381.0 | 8.8 | 74.3 | 9.2 |
| 2 −4 0 | 2.9004 | 30.80 | 2 | 1187.2 | 85.6 | 229.0 | 86.9 |
| 3 −3 1 | 2.8495 | 31.37 | 2 | 282.9 | 4.7 | 44.7 | 3.2 |
| −4 1 1 | 2.7667 | 32.33 | 2 | 396.9 | 8.6 | 62.1 | 5.8 |
| 2 2 2 | 2.7603 | 32.41 | 2 | 600.0 | 19.6 | 97.8 | 14.4 |
| 3 0 2 | 2.7479 | 32.56 | 2 | 294.5 | 4.7 | 55.2 | 4.6 |
| 4 0 −2 | 2.7177 | 32.93 | 2 | 336.6 | 6.0 | 64.5 | 6.1 |
| 1 0 4 | 2.7175 | 32.93 | 2 | 962.5 | 48.7 | 193.8 | 55.0 |
| −2 3 3 | 2.6176 | 34.23 | 2 | 433.1 | 9.1 | 65.6 | 5.9 |
| 4 1 −1 | 2.6173 | 34.23 | 2 | 614.1 | 18.2 | 102.3 | 14.3 |
| 2 4 −2 | 2.6158 | 34.25 | 2 | 441.6 | 9.4 | 65.6 | 5.9 |
| 3 3 −1 | 2.5991 | 34.48 | 2 | 358.2 | 6.1 | 62.0 | 5.2 |
| 3 −4 0 | 2.5649 | 34.95 | 2 | 473.1 | 10.3 | 71.5 | 6.7 |
| −4 2 2 | 2.5526 | 35.13 | 2 | 396.4 | 7.2 | 52.6 | 3.6 |
| −2 2 4 | 2.5438 | 35.25 | 2 | 387.6 | 6.8 | 68.1 | 6.0 |
| 0 5 −1 | 2.5428 | 35.27 | 2 | 367.0 | 6.1 | 69.6 | 6.2 |
| −4 1 3 | 2.5101 | 35.74 | 2 | 366.8 | 5.9 | 91.0 | 10.4 |
| 2 1 −5 | 2.5047 | 35.82 | 2 | 371.5 | 6.0 | 71.0 | 6.3 |
| 0 4 2 | 2.4918 | 36.01 | 2 | 482.0 | 10.0 | 84.0 | 8.7 |
| 0 2 4 | 2.4693 | 36.35 | 2 | 475.1 | 9.6 | 70.3 | 6.0 |
| 2 −2 4 | 2.4525 | 36.61 | 2 | 449.3 | 8.4 | 86.8 | 9.1 |
| 1 5 −1 | 2.4025 | 37.40 | 2 | 290.3 | 3.4 | 58.5 | 4.0 |
| 0 5 −3 | 2.3928 | 37.56 | 2 | 391.3 | 6.0 | 63.9 | 4.7 |
| 3 1 −5 | 2.3226 | 38.74 | 2 | 310.5 | 3.6 | 80.3 | 7.0 |
| 1 −1 5 | 2.3081 | 38.99 | 2 | 326.4 | 3.9 | 74.7 | 6.0 |
| 2 3 −5 | 2.3029 | 39.08 | 2 | 484.6 | 8.5 | 81.1 | 7.0 |
| −2 5 1 | 2.3025 | 39.09 | 2 | 409.8 | 6.1 | 64.2 | 4.4 |
| 3 2 2 | 2.2969 | 39.19 | 2 | 415.6 | 6.2 | 60.1 | 3.8 |
| 4 2 0 | 2.2914 | 39.29 | 2 | 378.5 | 5.1 | 63.3 | 4.3 |
| 1 2 4 | 2.2628 | 39.81 | 2 | 337.0 | 3.9 | 58.0 | 3.5 |
| 4 2 −4 | 2.2098 | 40.80 | 2 | 353.9 | 4.1 | 49.8 | 2.5 |
| 3 −5 1 | 2.2075 | 40.85 | 2 | 290.2 | 2.8 | 64.0 | 4.0 |
| 2 −4 4 | 2.2004 | 40.98 | 2 | 494.8 | 8.0 | 80.6 | 6.4 |
| 2 5 −1 | 2.1846 | 41.29 | 2 | 367.6 | 4.3 | 48.1 | 2.2 |
| −5 2 2 | 2.1360 | 42.28 | 2 | 930.1 | 26.2 | 188.4 | 33.0 |
| 0 6 −2 | 2.1151 | 42.72 | 2 | 401.4 | 4.8 | 54.1 | 2.7 |
| 1 −6 2 | 2.1124 | 42.77 | 2 | 409.7 | 5.0 | 79.6 | 5.8 |
| 5 1 −1 | 2.1117 | 42.79 | 2 | 459.6 | 6.2 | 73.3 | 4.9 |
| 2 2 −6 | 2.0972 | 43.10 | 2 | 860.5 | 21.5 | 173.9 | 27.2 |
| 4 1 −5 | 2.0893 | 43.27 | 2 | 397.2 | 4.5 | 53.5 | 2.6 |
| 2 3 3 | 2.0851 | 43.36 | 2 | 432.1 | 5.3 | 85.9 | 6.6 |
| 1 6 −2 | 2.0383 | 44.41 | 2 | 850.7 | 19.6 | 197.8 | 33.4 |
| −4 1 5 | 2.0343 | 44.50 | 2 | 414.0 | 4.6 | 70.5 | 4.2 |
| 3 −5 3 | 1.9980 | 45.35 | 2 | 486.7 | 6.1 | 95.7 | 7.5 |
| −2 4 4 | 1.9977 | 45.36 | 2 | 767.8 | 15.2 | 154.0 | 19.5 |
| 3 2 −6 | 1.9923 | 45.49 | 2 | 458.5 | 5.4 | 87.4 | 6.3 |
| −1 4 4 | 1.9919 | 45.50 | 2 | 525.7 | 7.1 | 116.1 | 11.0 |
| 3 −4 4 | 1.9744 | 45.93 | 2 | 966.4 | 23.5 | 213.5 | 36.7 |
| −2 3 5 | 1.9624 | 46.22 | 2 | 404.8 | 4.1 | 100.1 | 8.0 |
| −1 3 5 | 1.9516 | 46.49 | 2 | 435.4 | 4.6 | 95.6 | 7.2 |
| 4 2 2 | 1.9405 | 46.78 | 2 | 657.8 | 10.4 | 171.2 | 22.8 |
| −3 4 4 | 1.9358 | 46.90 | 2 | 527.6 | 6.7 | 103.3 | 8.3 |
| 2 5 −5 | 1.9223 | 47.25 | 2 | 468.1 | 5.2 | 80.9 | 5.0 |
| 5 −2 2 | 1.9047 | 47.71 | 2 | 483.9 | 5.4 | 80.9 | 4.9 |
| 4 1 3 | 1.8823 | 48.31 | 2 | 562.9 | 7.1 | 116.8 | 10.1 |
| −2 2 6 | 1.8611 | 48.90 | 2 | 351.0 | 2.7 | 76.0 | 4.2 |
| 5 0 2 | 1.8537 | 49.11 | 2 | 537.2 | 6.2 | 97.3 | 6.8 |
| 4 2 −6 | 1.8436 | 49.39 | 2 | 365.4 | 2.8 | 101.2 | 7.3 |
| 6 0 −2 | 1.8391 | 49.52 | 2 | 301.8 | 1.9 | 76.0 | 4.1 |
| 2 6 −4 | 1.8284 | 49.83 | 2 | 507.7 | 5.4 | 98.1 | 6.7 |
| 3 4 2 | 1.8272 | 49.87 | 2 | 491.0 | 5.0 | 104.8 | 7.7 |
| 2 −6 4 | 1.8267 | 49.88 | 2 | 345.9 | 2.5 | 74.4 | 3.9 |
| 3 4 −6 | 1.8073 | 50.45 | 2 | 457.2 | 4.2 | 114.2 | 9.0 |
| 0 6 2 | 1.8043 | 50.55 | 2 | 500.3 | 5.1 | 89.4 | 5.5 |
| 3 5 −5 | 1.8026 | 50.60 | 2 | 240.0 | 1.2 | 98.6 | 6.6 |
| 1 3 −7 | 1.7963 | 50.78 | 2 | 278.4 | 1.6 | 94.5 | 6.1 |
| 3 2 4 | 1.7930 | 50.89 | 2 | 248.6 | 1.2 | 72.5 | 3.6 |
| −6 3 1 | 1.7673 | 51.68 | 2 | 615.3 | 7.3 | 150.7 | 15.0 |
| 6 1 −1 | 1.7671 | 51.69 | 2 | 449.9 | 3.9 | 141.4 | 13.2 |
| 5 −5 1 | 1.7475 | 52.31 | 2 | 95.9 | 0.2 | 77.8 | 3.9 |
| 1 7 −1 | 1.7395 | 52.57 | 2 | 361.0 | 2.4 | 102.3 | 6.7 |
| 2 −4 6 | 1.7339 | 52.75 | 2 | 274.5 | 1.4 | 75.9 | 3.7 |
| −4 2 6 | 1.7323 | 52.81 | 2 | 477.0 | 4.2 | 90.2 | 5.2 |
| 2 −7 3 | 1.7302 | 52.88 | 2 | 137.1 | 0.3 | 77.9 | 3.9 |
| 4 5 −1 | 1.7271 | 52.98 | 2 | 550.7 | 5.5 | 159.4 | 16.1 |
| −1 7 1 | 1.7144 | 53.40 | 2 | 333.2 | 2.0 | 114.1 | 8.1 |
| 1 6 2 | 1.7120 | 53.48 | 2 | 467.4 | 3.9 | 100.4 | 6.3 |
| 5 0 −6 | 1.7107 | 53.52 | 2 | 422.3 | 3.2 | 89.0 | 4.9 |
| −5 4 4 | 1.6842 | 54.43 | 2 | 228.8 | 0.9 | 79.6 | 3.8 |
| 0 6 −6 | 1.6684 | 54.99 | 2 | 731.9 | 8.9 | 163.1 | 15.9 |
| 1 6 −6 | 1.6677 | 55.02 | 2 | 350.5 | 2.0 | 83.3 | 4.1 |
| 2 5 3 | 1.6488 | 55.70 | 2 | 543.8 | 4.8 | 113.1 | 7.5 |
| 0 7 −5 | 1.6368 | 56.15 | 2 | 484.6 | 3.7 | 96.6 | 5.4 |
| 4 −1 5 | 1.6320 | 56.33 | 2 | 379.5 | 2.3 | 114.0 | 7.5 |
| 6 −2 2 | 1.6310 | 56.37 | 2 | 577.1 | 5.3 | 147.2 | 12.4 |
| 2 3 5 | 1.6276 | 56.49 | 2 | 378.5 | 2.3 | 108.6 | 6.7 |
| −5 2 6 | 1.6178 | 56.87 | 2 | 657.9 | 6.7 | 143.5 | 11.6 |
| 2 6 2 | 1.5953 | 57.74 | 2 | 361.2 | 2.0 | 110.4 | 6.7 |
| −3 5 5 | 1.5843 | 58.18 | 2 | 356.7 | 1.9 | 86.9 | 4.1 |
| −5 6 2 | 1.5756 | 58.53 | 2 | 348.2 | 1.8 | 95.5 | 4.9 |
| 6 3 −5 | 1.5410 | 59.98 | 2 | 282.6 | 1.1 | 82.0 | 3.5 |
| 3 −8 2 | 1.5201 | 60.89 | 2 | 505.2 | 3.4 | 112.2 | 6.4 |
| 0 0 8 | 1.5097 | 61.36 | 2 | 641.6 | 5.4 | 147.9 | 11.0 |
| 6 4 −4 | 1.5004 | 61.78 | 2 | 461.2 | 2.7 | 128.6 | 8.2 |
| −5 7 1 | 1.4778 | 62.83 | 2 | 414.0 | 2.1 | 106.8 | 5.5 |
| 0 7 3 | 1.4764 | 62.90 | 2 | 422.1 | 2.2 | 88.6 | 3.8 |
| 4 −8 0 | 1.4502 | 64.17 | 2 | 511.5 | 3.1 | 116.4 | 6.4 |
| 1 0 8 | 1.4414 | 64.61 | 2 | 422.8 | 2.1 | 94.9 | 4.2 |
| 5 6 −4 | 1.4364 | 64.86 | 2 | 389.0 | 1.7 | 98.0 | 4.5 |
| 3 2 6 | 1.4324 | 65.07 | 2 | 456.4 | 2.4 | 98.3 | 4.5 |
| 7 3 −3 | 1.4231 | 65.54 | 2 | 560.0 | 3.5 | 130.8 | 7.8 |
| 2 −2 8 | 1.4126 | 66.09 | 2 | 374.9 | 1.6 | 93.4 | 3.9 |
| 2 −4 8 | 1.3954 | 67.01 | 2 | 447.5 | 2.2 | 103.4 | 4.7 |
| 0 2 8 | 1.3855 | 67.56 | 2 | 425.1 | 1.9 | 93.7 | 3.9 |
| 5 −8 0 | 1.3698 | 68.43 | 2 | 487.6 | 2.5 | 111.8 | 5.4 |

### Limits

As a test, six supercells were drawn from the harmonic phonons' own distribution of displacements, with zero-point motion. This is the rms force that the harmonic constants miss in them, as a share of the whole, at the first of 100, 300 and 600 K where it passes 40%. A large share need not shift an element's mean frequency much.

| T (K) | All atoms of S9 | Li | Al | Br | Er | Pb |
| --- | --- | --- | --- | --- | --- | --- |
| 100 | 22% | 42% | 19% | 22% | 17% | 25% |
| 600 | 51% | 80% | 40% | 51% | 40% | 52% |

Texture, absorption, anomalous scattering and diffuse scattering are left out. With the force constants interpolated between the supercell's own wave vectors, S9 has imaginary modes down to 0.13i THz, which are left out of any sum that meets them. At q = (−3/17, −1/17, 4/17) in the conventional cell's reciprocal axes, interpolation gives 0.13i THz, and a supercell that holds that wave vector gives 0.23 THz. So that mode is an artefact of the interpolation. In S9 51% of the rms force at 600 K isn't harmonic, so its values at that temperature and above are rough. For Li in S9 42% of the rms force isn't harmonic at 100 K, so that element's motion is rough from there. No separate long-range electric term is added to the phonons, so the splitting of longitudinal from transverse optical modes is missing at Γ and rough near it.

## Local structure and the atoms' vibrations of polymorph S9

The phonons here are calculated in the learned interatomic potential that was used for the structure search.

Total scattering and X-ray absorption fine structure see distances between atoms, blurred by vibration. Neighbours tend to move together, so the blur is less than their separate motions would give. For two atoms joined by the unit vector d, the mean square relative displacement is σ² = d·U₁·d + d·U₂·d − 2⟨(d·u₁)(d·u₂)⟩, where U is an atom's own mean square displacement and the last term is summed over all the phonons with their phases.

### Polymorph S9

The phonons are the learned potential's, from a supercell of 260 atoms and a mesh of 8×6×6 wave vectors. Distances are those of its static structure, with no thermal expansion.

#### Near contacts

Each row is a set of contacts that symmetry makes equal, in the first shell of its two elements. Two elements are listed if their shortest distance is within 1.25 times the larger of their nearest-neighbour distances. A shell ends at the widest gap in their distances that begins within 1.35 times the shortest. σ² is in Å². The last column is the share of the two atoms' separate motion at 300 K that their moving together removes.

| Pair | Length (Å) | In the primitive cell | σ² at 20 K | σ² at 100 K | σ² at 200 K | σ² at 300 K | σ² at 450 K | σ² at 600 K | Correlation |
| --- | --- | --- | --- | --- | --- | --- | --- | --- | --- |
| Li–Br | 2.485 | 1 | 0.0084 | 0.0090 | 0.0113 | 0.0147 | 0.0203 | 0.0263 | 81% |
| Li–Br | 2.488 | 1 | 0.0083 | 0.0090 | 0.0113 | 0.0147 | 0.0204 | 0.0264 | 79% |
| Li–Br | 2.493 | 1 | 0.0094 | 0.0099 | 0.0127 | 0.0167 | 0.0234 | 0.0304 | 82% |
| Li–Br | 2.529 | 1 | 0.0098 | 0.0105 | 0.0139 | 0.0184 | 0.0259 | 0.0337 | 80% |
| Li–Br | 2.533 | 1 | 0.0093 | 0.0101 | 0.0131 | 0.0172 | 0.0241 | 0.0314 | 79% |
| Li–Br | 2.535 | 1 | 0.0091 | 0.0100 | 0.0131 | 0.0174 | 0.0244 | 0.0317 | 86% |
| Li–Br | 2.543 | 1 | 0.0094 | 0.0103 | 0.0137 | 0.0182 | 0.0256 | 0.0333 | 84% |
| Li–Br | 2.556 | 1 | 0.0099 | 0.0108 | 0.0143 | 0.0191 | 0.0270 | 0.0352 | 77% |
| Li–Br | 2.582 | 1 | 0.0117 | 0.0131 | 0.0184 | 0.0252 | 0.0361 | 0.0473 | 71% |
| Li–Br | 2.636 | 1 | 0.0121 | 0.0142 | 0.0207 | 0.0286 | 0.0412 | 0.0542 | 64% |
| Li–Br | 2.693 | 1 | 0.0131 | 0.0167 | 0.0257 | 0.0360 | 0.0523 | 0.0690 | 63% |
| Li–Br | 2.706 | 1 | 0.0162 | 0.0219 | 0.0355 | 0.0507 | 0.0743 | 0.0982 | 46% |
| Li–Br | 2.752 | 1 | 0.0163 | 0.0232 | 0.0383 | 0.0550 | 0.0807 | 0.1068 | 56% |
| Li–Br | 2.781 | 1 | 0.0182 | 0.0272 | 0.0459 | 0.0664 | 0.0978 | 0.1296 | 28% |
| Li–Br | 2.784 | 1 | 0.0139 | 0.0195 | 0.0312 | 0.0443 | 0.0648 | 0.0855 | 35% |
| Li–Br | 2.827 | 1 | 0.0189 | 0.0298 | 0.0511 | 0.0741 | 0.1094 | 0.1450 | 31% |
| Li–Br | 2.834 | 1 | 0.0140 | 0.0231 | 0.0386 | 0.0554 | 0.0815 | 0.1078 | 22% |
| Li–Br | 2.931 | 1 | 0.0211 | 0.0405 | 0.0725 | 0.1063 | 0.1577 | 0.2094 | 5% |
| Li–Br | 3.305 | 1 | 0.0188 | 0.0393 | 0.0705 | 0.1033 | 0.1533 | 0.2036 | 1% |
| Li–Br | 3.337 | 1 | 0.0174 | 0.0393 | 0.0712 | 0.1043 | 0.1548 | 0.2056 | 0% |
| Al–Br | 2.284 | 1 | 0.0021 | 0.0022 | 0.0025 | 0.0030 | 0.0040 | 0.0051 | 95% |
| Al–Br | 2.286 | 1 | 0.0021 | 0.0022 | 0.0025 | 0.0030 | 0.0040 | 0.0052 | 95% |
| Al–Br | 2.288 | 1 | 0.0021 | 0.0022 | 0.0025 | 0.0031 | 0.0041 | 0.0052 | 95% |
| Al–Br | 2.289 | 1 | 0.0021 | 0.0022 | 0.0025 | 0.0031 | 0.0041 | 0.0053 | 95% |
| Al–Br | 2.289 | 1 | 0.0022 | 0.0022 | 0.0026 | 0.0032 | 0.0043 | 0.0055 | 95% |
| Al–Br | 2.292 | 1 | 0.0022 | 0.0023 | 0.0027 | 0.0033 | 0.0044 | 0.0056 | 95% |
| Al–Br | 2.294 | 1 | 0.0022 | 0.0023 | 0.0026 | 0.0033 | 0.0044 | 0.0056 | 95% |
| Al–Br | 2.298 | 1 | 0.0022 | 0.0023 | 0.0027 | 0.0033 | 0.0044 | 0.0056 | 95% |
| Al–Br | 2.311 | 1 | 0.0023 | 0.0023 | 0.0028 | 0.0035 | 0.0047 | 0.0060 | 94% |
| Al–Br | 2.315 | 1 | 0.0023 | 0.0024 | 0.0028 | 0.0035 | 0.0048 | 0.0061 | 94% |
| Al–Br | 2.317 | 1 | 0.0023 | 0.0024 | 0.0028 | 0.0036 | 0.0048 | 0.0062 | 93% |
| Al–Br | 2.317 | 1 | 0.0023 | 0.0024 | 0.0028 | 0.0035 | 0.0048 | 0.0062 | 94% |
| Al–Br | 2.322 | 1 | 0.0023 | 0.0024 | 0.0029 | 0.0036 | 0.0049 | 0.0063 | 94% |
| Al–Br | 2.323 | 1 | 0.0023 | 0.0024 | 0.0029 | 0.0036 | 0.0049 | 0.0063 | 95% |
| Al–Br | 2.325 | 1 | 0.0023 | 0.0024 | 0.0029 | 0.0037 | 0.0050 | 0.0064 | 93% |
| Al–Br | 2.325 | 1 | 0.0023 | 0.0025 | 0.0029 | 0.0037 | 0.0050 | 0.0065 | 93% |
| Er–Br | 2.650 | 1 | 0.0016 | 0.0018 | 0.0027 | 0.0037 | 0.0054 | 0.0071 | 92% |
| Er–Br | 2.661 | 1 | 0.0016 | 0.0019 | 0.0028 | 0.0039 | 0.0057 | 0.0075 | 92% |
| Er–Br | 2.706 | 1 | 0.0018 | 0.0022 | 0.0035 | 0.0049 | 0.0071 | 0.0094 | 90% |
| Er–Br | 2.721 | 1 | 0.0018 | 0.0023 | 0.0036 | 0.0051 | 0.0075 | 0.0099 | 89% |
| Er–Br | 2.723 | 1 | 0.0019 | 0.0024 | 0.0037 | 0.0053 | 0.0077 | 0.0102 | 90% |
| Er–Br | 2.725 | 1 | 0.0019 | 0.0023 | 0.0037 | 0.0052 | 0.0076 | 0.0100 | 88% |
| Er–Br | 2.726 | 1 | 0.0018 | 0.0022 | 0.0035 | 0.0049 | 0.0072 | 0.0095 | 90% |
| Er–Br | 2.732 | 1 | 0.0019 | 0.0024 | 0.0038 | 0.0053 | 0.0078 | 0.0103 | 89% |
| Er–Br | 2.736 | 1 | 0.0019 | 0.0024 | 0.0039 | 0.0055 | 0.0081 | 0.0106 | 89% |
| Er–Br | 2.740 | 1 | 0.0019 | 0.0024 | 0.0038 | 0.0054 | 0.0080 | 0.0105 | 88% |
| Er–Br | 2.742 | 1 | 0.0019 | 0.0023 | 0.0037 | 0.0052 | 0.0076 | 0.0101 | 90% |
| Er–Br | 2.749 | 1 | 0.0019 | 0.0025 | 0.0040 | 0.0057 | 0.0083 | 0.0110 | 88% |
| Er–Br | 2.774 | 1 | 0.0020 | 0.0025 | 0.0041 | 0.0058 | 0.0085 | 0.0113 | 87% |
| Er–Br | 2.779 | 1 | 0.0020 | 0.0026 | 0.0042 | 0.0059 | 0.0087 | 0.0115 | 87% |
| Er–Br | 2.780 | 1 | 0.0020 | 0.0026 | 0.0042 | 0.0060 | 0.0088 | 0.0116 | 88% |
| Er–Br | 2.783 | 1 | 0.0020 | 0.0026 | 0.0043 | 0.0061 | 0.0090 | 0.0119 | 88% |
| Er–Br | 2.800 | 1 | 0.0021 | 0.0028 | 0.0045 | 0.0065 | 0.0095 | 0.0125 | 86% |
| Er–Br | 2.804 | 1 | 0.0021 | 0.0027 | 0.0045 | 0.0064 | 0.0094 | 0.0124 | 86% |
| Er–Br | 2.814 | 1 | 0.0022 | 0.0030 | 0.0050 | 0.0072 | 0.0106 | 0.0141 | 86% |
| Er–Br | 2.817 | 1 | 0.0022 | 0.0030 | 0.0049 | 0.0070 | 0.0103 | 0.0137 | 84% |
| Er–Br | 2.828 | 1 | 0.0022 | 0.0030 | 0.0051 | 0.0073 | 0.0108 | 0.0142 | 85% |
| Er–Br | 2.831 | 1 | 0.0022 | 0.0030 | 0.0051 | 0.0073 | 0.0108 | 0.0142 | 83% |
| Er–Br | 2.891 | 1 | 0.0025 | 0.0037 | 0.0064 | 0.0092 | 0.0137 | 0.0181 | 82% |
| Er–Br | 2.901 | 1 | 0.0025 | 0.0037 | 0.0063 | 0.0091 | 0.0135 | 0.0178 | 81% |
| Pb–Br | 2.888 | 1 | 0.0025 | 0.0040 | 0.0070 | 0.0102 | 0.0151 | 0.0200 | 83% |
| Pb–Br | 2.919 | 1 | 0.0027 | 0.0045 | 0.0079 | 0.0116 | 0.0173 | 0.0229 | 81% |
| Pb–Br | 2.962 | 1 | 0.0028 | 0.0047 | 0.0084 | 0.0123 | 0.0182 | 0.0242 | 81% |
| Pb–Br | 2.964 | 1 | 0.0029 | 0.0049 | 0.0088 | 0.0129 | 0.0192 | 0.0255 | 80% |
| Pb–Br | 2.967 | 1 | 0.0028 | 0.0047 | 0.0083 | 0.0122 | 0.0181 | 0.0240 | 81% |
| Pb–Br | 2.969 | 1 | 0.0030 | 0.0054 | 0.0098 | 0.0145 | 0.0215 | 0.0286 | 74% |
| Pb–Br | 2.985 | 1 | 0.0028 | 0.0049 | 0.0088 | 0.0129 | 0.0192 | 0.0255 | 78% |
| Pb–Br | 3.016 | 1 | 0.0030 | 0.0055 | 0.0100 | 0.0147 | 0.0219 | 0.0291 | 76% |
| Pb–Br | 3.019 | 1 | 0.0032 | 0.0059 | 0.0108 | 0.0159 | 0.0237 | 0.0315 | 75% |
| Pb–Br | 3.022 | 1 | 0.0029 | 0.0052 | 0.0095 | 0.0139 | 0.0207 | 0.0274 | 76% |
| Pb–Br | 3.032 | 1 | 0.0033 | 0.0063 | 0.0116 | 0.0171 | 0.0254 | 0.0338 | 66% |
| Pb–Br | 3.037 | 1 | 0.0031 | 0.0057 | 0.0105 | 0.0154 | 0.0229 | 0.0305 | 74% |
| Pb–Br | 3.078 | 1 | 0.0031 | 0.0060 | 0.0110 | 0.0161 | 0.0240 | 0.0319 | 72% |
| Pb–Br | 3.079 | 1 | 0.0032 | 0.0063 | 0.0117 | 0.0172 | 0.0257 | 0.0341 | 72% |
| Pb–Br | 3.117 | 1 | 0.0041 | 0.0090 | 0.0169 | 0.0251 | 0.0374 | 0.0498 | 54% |
| Pb–Br | 3.120 | 1 | 0.0034 | 0.0068 | 0.0125 | 0.0185 | 0.0276 | 0.0367 | 66% |
| Pb–Br | 3.132 | 1 | 0.0038 | 0.0082 | 0.0154 | 0.0228 | 0.0341 | 0.0453 | 63% |
| Pb–Br | 3.137 | 1 | 0.0035 | 0.0070 | 0.0130 | 0.0192 | 0.0286 | 0.0380 | 64% |
| Pb–Br | 3.138 | 1 | 0.0036 | 0.0075 | 0.0140 | 0.0207 | 0.0309 | 0.0411 | 64% |
| Pb–Br | 3.149 | 1 | 0.0039 | 0.0084 | 0.0158 | 0.0233 | 0.0348 | 0.0463 | 62% |
| Pb–Br | 3.149 | 1 | 0.0036 | 0.0074 | 0.0138 | 0.0204 | 0.0303 | 0.0404 | 61% |
| Pb–Br | 3.156 | 1 | 0.0040 | 0.0088 | 0.0166 | 0.0246 | 0.0367 | 0.0489 | 52% |
| Pb–Br | 3.186 | 1 | 0.0035 | 0.0072 | 0.0133 | 0.0197 | 0.0294 | 0.0391 | 64% |
| Pb–Br | 3.201 | 1 | 0.0043 | 0.0100 | 0.0190 | 0.0282 | 0.0422 | 0.0561 | 59% |
| Pb–Br | 3.216 | 1 | 0.0037 | 0.0079 | 0.0149 | 0.0220 | 0.0328 | 0.0437 | 61% |
| Pb–Br | 3.228 | 1 | 0.0043 | 0.0097 | 0.0184 | 0.0273 | 0.0407 | 0.0542 | 59% |
| Pb–Br | 3.482 | 1 | 0.0061 | 0.0175 | 0.0340 | 0.0506 | 0.0758 | 0.1009 | 31% |
| Pb–Br | 3.537 | 1 | 0.0068 | 0.0211 | 0.0411 | 0.0613 | 0.0918 | 0.1223 | 21% |

Where a shell is narrow, a measurement sees its thermal σ² and the static variance of its lengths added together. By kind, and split at any gap of over 0.2 Å, these are:

| Pair | Contacts in the primitive cell | Mean length (Å) | Static variance (Å²) | Thermal σ² at 20 K (Å²) | At 300 K | Range of lengths (Å) | Range of σ² at 300 K |
| --- | --- | --- | --- | --- | --- | --- | --- |
| Li–Br from 2.48 Å | 18 | 2.649 | 0.0189 | 0.0127 | 0.0377 | 2.485 to 2.931 | 0.0147 to 0.1063 |
| Li–Br from 3.31 Å | 2 | 3.321 | 0.0003 | 0.0181 | 0.1038 | 3.305 to 3.337 | 0.1033 to 0.1043 |
| Al–Br | 16 | 2.305 | 0.0002 | 0.0022 | 0.0034 | 2.284 to 2.325 | 0.0030 to 0.0037 |
| Er–Br | 24 | 2.767 | 0.0037 | 0.0020 | 0.0060 | 2.650 to 2.901 | 0.0037 to 0.0092 |
| Pb–Br from 2.89 Å | 26 | 3.072 | 0.0089 | 0.0034 | 0.0180 | 2.888 to 3.228 | 0.0102 to 0.0282 |
| Pb–Br from 3.48 Å | 2 | 3.510 | 0.0008 | 0.0065 | 0.0560 | 3.482 to 3.537 | 0.0506 to 0.0613 |

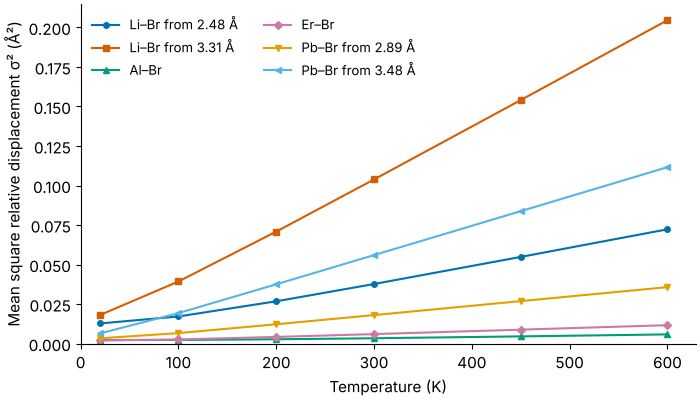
The mean σ² of each kind of near contact in S9. A stiff bond has a small value that rises slowly.

#### Pair distribution

Every pair within 13.5 Å adds a Gaussian of variance σ² at its distance. With ρᵢⱼ(r) the pairs of two elements per Å and per atom, each counted from both of its atoms, ρ the atoms per Å³ and w an element's weight, G(r) = Σ wᵢ·wⱼ·ρᵢⱼ(r)/(⟨w⟩²·r) − 4πr·ρ. Here ρ = 1/31.373. For X-rays w is taken as the atomic number, and for neutrons it is the natural element's scattering length in pymatgen's table. That length is negative for Li, whose pairs with the other elements give negative peaks. At 300 K, in 1/Å²:

| r (Å) | X-rays | neutrons |
| --- | --- | --- |
| 1.20 | −0.48 | −0.48 |
| 1.30 | −0.52 | −0.52 |
| 1.40 | −0.56 | −0.56 |
| 1.50 | −0.60 | −0.60 |
| 1.60 | −0.64 | −0.64 |
| 1.70 | −0.68 | −0.68 |
| 1.80 | −0.72 | −0.72 |
| 1.90 | −0.76 | −0.76 |
| 2.00 | −0.80 | −0.80 |
| 2.10 | −0.84 | −0.84 |
| 2.20 | −0.74 | −0.64 |
| 2.30 | −0.32 | 0.13 |
| 2.40 | −0.77 | −0.79 |
| 2.50 | −0.93 | −1.16 |
| 2.60 | −0.41 | −0.74 |
| 2.70 | 1.13 | 0.55 |
| 2.80 | 1.47 | 0.86 |
| 2.90 | 0.82 | 0.37 |
| 3.00 | 0.63 | 0.22 |
| 3.10 | 0.34 | 0.00 |
| 3.20 | −0.15 | −0.40 |
| 3.30 | −0.62 | −0.76 |
| 3.40 | −0.85 | −0.88 |
| 3.50 | −0.70 | −0.59 |
| 3.60 | −0.08 | 0.30 |
| 3.70 | 0.79 | 1.50 |
| 3.80 | 1.37 | 2.30 |
| 3.90 | 1.39 | 2.28 |
| 4.00 | 1.12 | 1.76 |
| 4.10 | 0.87 | 1.14 |
| 4.20 | 0.59 | 0.59 |
| 4.30 | 0.35 | 0.18 |
| 4.40 | 0.08 | −0.11 |
| 4.50 | −0.23 | −0.36 |
| 4.60 | −0.42 | −0.52 |
| 4.70 | −0.49 | −0.62 |
| 4.80 | −0.54 | −0.71 |
| 4.90 | −0.66 | −0.82 |
| 5.00 | −0.81 | −0.94 |
| 5.10 | −0.94 | −1.03 |
| 5.20 | −1.02 | −1.06 |
| 5.30 | −1.00 | −1.01 |
| 5.40 | −0.82 | −0.79 |
| 5.50 | −0.57 | −0.50 |
| 5.60 | −0.48 | −0.46 |
| 5.70 | −0.45 | −0.48 |
| 5.80 | −0.30 | −0.35 |
| 5.90 | −0.08 | −0.15 |
| 6.00 | 0.16 | 0.03 |
| 6.10 | 0.42 | 0.22 |
| 6.20 | 0.69 | 0.43 |
| 6.30 | 0.93 | 0.66 |
| 6.40 | 1.10 | 0.86 |
| 6.50 | 1.17 | 1.01 |
| 6.60 | 1.11 | 1.07 |
| 6.70 | 0.90 | 0.97 |
| 6.80 | 0.56 | 0.75 |
| 6.90 | 0.19 | 0.44 |
| 7.00 | −0.13 | 0.14 |
| 7.10 | −0.33 | −0.10 |
| 7.20 | −0.45 | −0.24 |
| 7.30 | −0.51 | −0.31 |
| 7.40 | −0.54 | −0.31 |
| 7.50 | −0.52 | −0.25 |
| 7.60 | −0.45 | −0.14 |
| 7.70 | −0.36 | −0.06 |
| 7.80 | −0.31 | −0.05 |
| 7.90 | −0.34 | −0.16 |
| 8.00 | −0.43 | −0.33 |

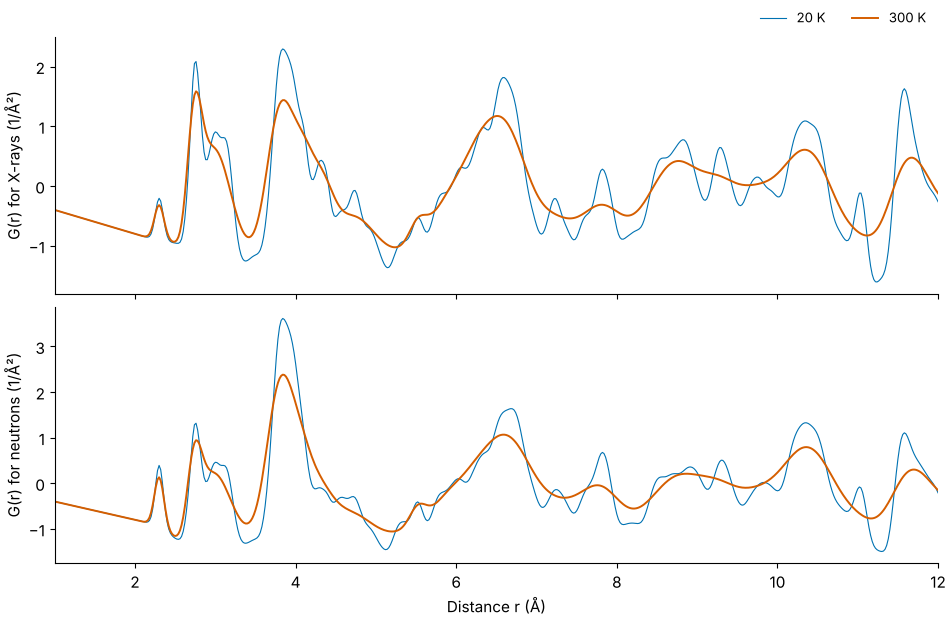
The reduced pair distribution function of S9 at 20 and 300 K, weighted for X-rays and for neutrons. The peaks' widths come from harmonic vibration alone, with no instrument's blur.

#### Kinetic energies and isotopes

An atom's kinetic energy K is half of its share of every mode's energy, and its mean force constant is its mass times its mean square angular frequency. K exceeds the classical 3kT/2 by an amount that, when hot, goes as the force constant over the mass, so among one element's sites the stiffest draws the heavy isotopes most. Modes too soft to count elsewhere are given their classical energy here. For a nominal isotope one unit heavier than the element's mean mass m, whether or not it has one, ln β = (K/kT − 3/2)/(m + 1), to first order in the mass. For the first site below at 300 K that is (44.285/25.852 − 1.5)/(6.94 + 1) = 26.83×10⁻³. Between two phases at equilibrium the difference of their 1000 ln β is the vibrational part of the fractionation, per thousand. In the heaviest elements the nucleus's size matters more.

| Element | Atoms | Nearest neighbour (Å) | K at 20 K (meV) | K at 300 K | K at 600 K | Force constant (N/m) | 1000 ln β at 300 K | At 600 K |
| --- | --- | --- | --- | --- | --- | --- | --- | --- |
| Li | 1 | 2.485 | 24.586 | 44.285 | 80.385 | 31 | 26.83 | 6.89 |
| Li | 1 | 2.529 | 20.802 | 42.706 | 79.557 | 22 | 19.14 | 4.87 |
| Li | 1 | 2.488 | 24.299 | 44.312 | 80.403 | 32 | 26.96 | 6.94 |
| Li | 1 | 2.493 | 20.770 | 42.713 | 79.561 | 22 | 19.17 | 4.88 |
| Al | 1 | 2.284 | 32.395 | 48.430 | 82.603 | 219 | 13.34 | 3.49 |
| Al | 1 | 2.289 | 32.246 | 48.317 | 82.539 | 216 | 13.19 | 3.44 |
| Al | 1 | 2.288 | 32.230 | 48.311 | 82.537 | 216 | 13.18 | 3.44 |
| Al | 1 | 2.286 | 32.430 | 48.449 | 82.613 | 220 | 13.37 | 3.50 |
| Br | 1 | 2.485 | 9.172 | 39.725 | 78.034 | 61 | 0.45 | 0.11 |
| Br | 1 | 2.706 | 8.900 | 39.594 | 77.966 | 52 | 0.39 | 0.10 |
| Br | 1 | 2.284 | 9.786 | 40.130 | 78.250 | 89 | 0.65 | 0.17 |
| Br | 1 | 2.317 | 9.740 | 39.986 | 78.172 | 79 | 0.58 | 0.15 |
| Br | 1 | 2.315 | 9.639 | 39.982 | 78.171 | 78 | 0.58 | 0.15 |
| Br | 1 | 2.891 | 9.659 | 39.639 | 77.988 | 55 | 0.41 | 0.10 |
| Br | 1 | 2.721 | 9.700 | 39.750 | 78.045 | 62 | 0.46 | 0.12 |
| Br | 1 | 2.779 | 10.125 | 39.835 | 78.088 | 68 | 0.51 | 0.13 |
| Br | 1 | 2.289 | 9.493 | 40.046 | 78.206 | 83 | 0.61 | 0.16 |
| Br | 1 | 2.325 | 9.736 | 39.981 | 78.169 | 78 | 0.58 | 0.15 |
| Br | 1 | 2.289 | 9.192 | 39.981 | 78.173 | 79 | 0.58 | 0.15 |
| Br | 1 | 2.828 | 9.367 | 39.605 | 77.971 | 53 | 0.40 | 0.10 |
| Br | 1 | 2.725 | 9.472 | 39.706 | 78.023 | 59 | 0.44 | 0.11 |
| Br | 1 | 2.800 | 10.108 | 39.811 | 78.076 | 66 | 0.49 | 0.12 |
| Br | 1 | 2.298 | 9.627 | 40.011 | 78.187 | 81 | 0.59 | 0.15 |
| Br | 1 | 2.529 | 9.136 | 39.777 | 78.061 | 64 | 0.48 | 0.12 |
| Br | 1 | 2.323 | 9.105 | 39.915 | 78.137 | 74 | 0.54 | 0.14 |
| Br | 1 | 2.723 | 9.315 | 39.682 | 78.011 | 58 | 0.43 | 0.11 |
| Br | 1 | 2.493 | 9.010 | 39.765 | 78.055 | 63 | 0.47 | 0.12 |
| Br | 1 | 2.732 | 8.874 | 39.601 | 77.970 | 53 | 0.39 | 0.10 |
| Br | 1 | 2.288 | 9.566 | 40.065 | 78.216 | 84 | 0.62 | 0.16 |
| Br | 1 | 2.325 | 9.599 | 39.947 | 78.152 | 76 | 0.56 | 0.14 |
| Br | 1 | 2.294 | 9.544 | 40.005 | 78.184 | 80 | 0.59 | 0.15 |
| Br | 1 | 2.814 | 9.622 | 39.654 | 77.996 | 56 | 0.42 | 0.11 |
| Br | 1 | 2.740 | 9.661 | 39.737 | 78.039 | 61 | 0.46 | 0.12 |
| Br | 1 | 2.774 | 10.121 | 39.836 | 78.088 | 68 | 0.51 | 0.13 |
| Br | 1 | 2.286 | 9.718 | 40.125 | 78.248 | 88 | 0.64 | 0.17 |
| Br | 1 | 2.311 | 9.749 | 40.009 | 78.184 | 80 | 0.59 | 0.15 |
| Br | 1 | 2.322 | 9.076 | 39.909 | 78.134 | 74 | 0.54 | 0.14 |
| Br | 1 | 2.784 | 9.575 | 39.616 | 77.977 | 53 | 0.40 | 0.10 |
| Br | 1 | 2.706 | 9.400 | 39.706 | 78.023 | 59 | 0.44 | 0.11 |
| Br | 1 | 2.804 | 10.148 | 39.806 | 78.073 | 66 | 0.49 | 0.12 |
| Br | 1 | 2.317 | 9.689 | 39.984 | 78.172 | 79 | 0.58 | 0.15 |
| Br | 1 | 2.488 | 9.290 | 39.735 | 78.039 | 61 | 0.46 | 0.12 |
| Br | 1 | 2.292 | 9.261 | 39.984 | 78.174 | 79 | 0.58 | 0.15 |
| Br | 1 | 2.736 | 9.268 | 39.662 | 78.001 | 56 | 0.42 | 0.11 |
| Er | 1 | 2.721 | 10.115 | 39.931 | 78.138 | 155 | 0.27 | 0.07 |
| Er | 1 | 2.650 | 10.349 | 39.994 | 78.170 | 163 | 0.28 | 0.07 |
| Er | 1 | 2.661 | 10.156 | 39.945 | 78.145 | 157 | 0.27 | 0.07 |
| Er | 1 | 2.706 | 10.272 | 39.973 | 78.159 | 160 | 0.27 | 0.07 |
| Pb | 1 | 2.964 | 5.849 | 39.125 | 77.730 | 57 | 0.06 | 0.02 |
| Pb | 1 | 2.888 | 5.774 | 39.126 | 77.731 | 58 | 0.06 | 0.02 |
| Pb | 1 | 2.962 | 5.926 | 39.140 | 77.738 | 60 | 0.07 | 0.02 |
| Pb | 1 | 2.919 | 5.668 | 39.105 | 77.720 | 54 | 0.06 | 0.02 |

### Limits

As a test, six supercells were drawn from the harmonic phonons' own distribution of displacements, with zero-point motion. This is the rms force that the harmonic constants miss in them, as a share of the whole, at the first of 100, 300 and 600 K where it passes 40%. A large share need not shift an element's mean frequency much.

| T (K) | All atoms of S9 | Li | Al | Br | Er | Pb |
| --- | --- | --- | --- | --- | --- | --- |
| 100 | 22% | 42% | 19% | 22% | 17% | 25% |
| 600 | 51% | 80% | 40% | 51% | 40% | 52% |

The motion is harmonic, so the peaks are symmetric. These values have no error bar of their own. With the force constants interpolated between the supercell's own wave vectors, S9 has imaginary modes down to 0.13i THz, which are left out of any sum that meets them. At q = (−3/17, −1/17, 4/17) in the conventional cell's reciprocal axes, interpolation gives 0.13i THz, and a supercell that holds that wave vector gives 0.23 THz. So that mode is an artefact of the interpolation. In S9 51% of the rms force at 600 K isn't harmonic, so its values at that temperature and above are rough. For Li in S9 42% of the rms force isn't harmonic at 100 K, so that element's motion is rough from there. No separate long-range electric term is added to the phonons, so the splitting of longitudinal from transverse optical modes is missing at Γ and rough near it.

## Optical properties of LiErAlPbBr9 in polymorph S9

It is one ordered structure, in space group P1.

#### Set-up

The cell has 52 atoms, and these vectors in Å, which fix the axes x, y and z and all fractional coordinates: a₁ = (11.0510, -0.0037, -0.0169); a₂ = (-1.6506, 12.5517, 0.0245); a₃ = (-2.9993, -3.2548, 11.8969). The 4f electrons of Er are kept in the core, so their levels, moments and transitions are left out. The ground state is that of r²SCAN+rVV10 in VASP, at 600 eV on a 2×2×2 mesh, with 376 valence electrons.

```
       N       E                     dE             d eps       ncg     rms          rms(c)
DAV:   1    -0.950743842692E+03   -0.95074E+03   -0.94402E+00  6105   0.126E+01    0.440E+00
DAV:   2    -0.950691561098E+03    0.52282E-01   -0.62002E-01  7635   0.390E+00    0.300E+00
DAV:   3    -0.950679937765E+03    0.11623E-01   -0.24680E-01  6960   0.148E+00    0.992E-01
DAV:   4    -0.950676549215E+03    0.33885E-02   -0.41275E-02  7335   0.636E-01    0.547E-01
DAV:   5    -0.950676857806E+03   -0.30859E-03   -0.55952E-03  7380   0.226E-01    0.112E-01
DAV:   6    -0.950676675035E+03    0.18277E-03   -0.11995E-03  7440   0.114E-01    0.775E-02
DAV:   7    -0.950676694537E+03   -0.19502E-04   -0.19086E-04  5970   0.434E-02    0.276E-02
DAV:   8    -0.950676701479E+03   -0.69419E-05   -0.82702E-06  3090   0.200E-02
   1 F= -.95067670E+03 E0= -.95067670E+03  d E =-.166546E-21
```

Its density was then held while many empty bands were found on other meshes. ε₂ is the sum of the squared dipoles of all the vertical transitions at each energy, integrated by tetrahedra, and ε₁ follows from it by the Kramers–Kronig relation. This treats electrons and holes as independent, so it has no excitons, no local fields and no transitions that need a phonon. These are the optical run's main settings.

```
ENCUT = 600
NBANDS = 637
ISMEAR = -5
SIGMA = 0.03
METAGGA = R2SCAN
LUSE_VDW = True
BPARAM = 11.95
CPARAM = 0.0093
ICHARG = 11
LOPTICS = True
OMEGAMAX = 120
NEDOS = 12001
CSHIFT = 1e-06
```

#### Convergence

On the 2×2×2 mesh VASP's real part begins with the static tensor:

```
  frequency dependent      REAL DIELECTRIC FUNCTION (independent particle, no local field effects) density-density
     E(ev)        X           Y           Z          XY          YZ          ZX
    0.000000    3.804430    3.795813    3.854642   -0.001032   -0.028387   -0.009560
```

On the 3×2×2 mesh VASP's real part begins with the static tensor:

```
  frequency dependent      REAL DIELECTRIC FUNCTION (independent particle, no local field effects) density-density
     E(ev)        X           Y           Z          XY          YZ          ZX
    0.000000    3.812067    3.803843    3.865976   -0.000082   -0.028073   -0.010571
```

| Mesh | Distinct points | Bands | Complete to (eV) | Least direct gap (eV) | ε₁(0) along x | Along y | Along z | Mean |
| --- | --- | --- | --- | --- | --- | --- | --- | --- |
| 2×2×2 | 8 | 660 | 24.84 | 3.834 | 3.804 | 3.796 | 3.855 | 3.818 |
| 3×2×2 | 8 | 660 | 24.84 | 3.834 | 3.812 | 3.804 | 3.866 | 3.827 |

A run is complete up to its top band's lowest level, measured from the valence top. VASP rounds the number of bands up to suit its processors, so two meshes can have unlike numbers. The finer mesh is the one used from here on. As a check, the static limit was also summed directly from the dipoles at the mesh's points, as ε = 1 + (8π e²/V) Σ w r²/ΔE, where r² is the squared dipole as a mean over x, y and z, with e² = 14.400 eV Å, V = 1650.29 Å³ and w each point's weight with its spins. That gives 3.818, against 3.827 from VASP. Up to 22 eV, where both runs are complete, this sum is 3.765 on the coarser mesh and 3.764 on the finer. The table shows how this sum and the oscillator strengths build up with the transitions' energy.

| Up to (eV) | ε₁(0) so far | Electrons' worth of strength |
| --- | --- | --- |
| 4 | 1.000 | 0.00 |
| 5 | 1.254 | 6.80 |
| 6 | 1.824 | 27.26 |
| 7 | 2.083 | 40.12 |
| 8 | 2.391 | 61.09 |
| 9 | 2.713 | 88.95 |
| 10 | 2.978 | 117.51 |
| 11 | 3.192 | 145.69 |
| 12 | 3.362 | 172.53 |
| 14 | 3.553 | 210.50 |
| 16 | 3.645 | 234.97 |
| 18 | 3.699 | 253.41 |
| 20 | 3.736 | 269.32 |
| 22 | 3.764 | 284.05 |
| 24 | 3.777 | 292.00 |
| 26 | 3.785 | 297.66 |
| 28 | 3.787 | 299.78 |
| 30 | 3.799 | 311.98 |
| all | 3.818 | 341.71 |

A complete set of bands would give about the cell's 376 electrons, so 34 are missing, all in transitions above 24.84 eV. One electron's strength at the energy ΔE adds (4π e² ħ²/mV)/ΔE² = 0.84 eV²/ΔE² to the static permittivity. So the permittivity here is too low, by at most 34 × 0.84/24.84² = 0.05, and by less as far as those transitions lie higher.

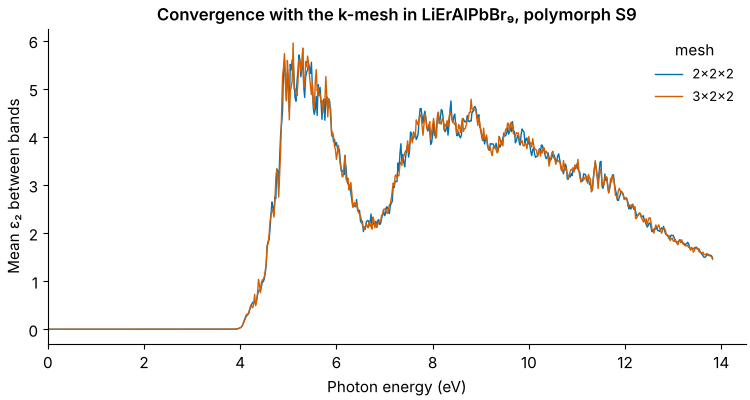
The mean ε₂ of transitions between bands on each k-mesh, as calculated, with no shift and no further smoothing.

#### The gap

The band edges were sought on the finer mesh and in a further run at the held density, at Γ and at the band edges' own points. These are VASP's levels in eV round the gap, where the edges and the least direct gap lie.

```
 k-point     1 :       0.0000    0.5000    0.5000
  band No.  band energies     occupation
    187      -0.7234      2.00000
    188      -0.6189      2.00000
    189       3.2151      0.00000
    190       3.4736      0.00000
```

So r²SCAN+rVV10 has the valence top at (0, 0.5, 0.5) and the conduction bottom at (0, 0.5, 0.5), and its gap is 3.2151 − (-0.6189) = 3.834 eV. The least direct gap is 3.834 eV, at (0, 0.5, 0.5).

A semilocal functional tends to make gaps too narrow, so the levels were calculated again in the hybrid HSE06. A gap needs fewer k-points than a spectrum does. It was run at 500 eV on a 2×1×1 mesh, with the band edges' own points added at no weight where the mesh lacks them. r²SCAN was run first with the same settings and no rVV10, to give the starting orbitals and a gap to compare with.

```
 k-point     3 :       0.0000    0.5000    0.5000
  band No.  band energies     occupation
    187      -0.7151      2.00000
    188      -0.6114      2.00000
    189       3.2550      0.00000
    190       3.5060      0.00000
```

Its gap is 3.2550 − (-0.6114) = 3.866 eV, and its least direct gap among these few points 3.866 eV. The hybrid then took these settings and cycles.

```
ENCUT = 500
NBANDS = 220
GGA = PE
LHFCALC = True
HFSCREEN = 0.20787
PRECFOCK = Fast
```

```
       N       E                     dE             d eps       ncg     rms          rms(c)
DAV:   1    -0.229712617038E+03   -0.22971E+03   -0.14631E+01  2200   0.236E+01    0.119E+01
DAV:   2    -0.229658504939E+03    0.54112E-01   -0.72934E-01  2380   0.456E+00    0.990E+00
DAV:   3    -0.229557974915E+03    0.10053E+00   -0.14060E-01  2340   0.229E+00    0.825E+00
DAV:   4    -0.229523114792E+03    0.34860E-01   -0.57387E-02  2200   0.145E+00    0.637E+00
DAV:   5    -0.229510859957E+03    0.12255E-01   -0.18552E-02  1580   0.805E-01    0.475E+00
DAV:   6    -0.229507098038E+03    0.37619E-02   -0.15286E-02  1760   0.484E-01    0.352E+00
DAV:   7    -0.229505672858E+03    0.14252E-02   -0.32217E-03  1060   0.372E-01    0.263E+00
DAV:   8    -0.229505073161E+03    0.59970E-03   -0.13680E-03  1000   0.269E-01    0.196E+00
DAV:   9    -0.229504824812E+03    0.24835E-03   -0.78711E-04   840   0.247E-01
   1 F= -.22950482E+03 E0= -.22950482E+03  d E =-.277125E-79
```

These are its levels at every point that was run.

```
 k-point     1 :       0.0000    0.0000    0.0000
  band No.  band energies     occupation
    187      -1.1958      2.00000
    188      -1.0495      2.00000
    189       3.4624      0.00000
    190       3.6503      0.00000
 k-point     2 :       0.5000    0.0000    0.0000
  band No.  band energies     occupation
    187      -1.1860      2.00000
    188      -1.0611      2.00000
    189       3.6292      0.00000
    190       3.7236      0.00000
 k-point     3 :       0.0000    0.5000    0.5000
  band No.  band energies     occupation
    187      -1.1258      2.00000
    188      -1.0244      2.00000
    189       3.3834      0.00000
    190       3.6549      0.00000
```

The valence top lies at (0, 0.5, 0.5) and the conduction bottom at (0, 0.5, 0.5), so the gap is 3.3834 − (-1.0244) = 4.408 eV. Among these points the least direct gap is 4.408 eV, at (0, 0.5, 0.5). At the same settings the hybrid thus changes the gap by +0.541 eV. Those settings, with no rVV10, a lower cutoff and fewer points, take the gap from r²SCAN+rVV10's 3.834 to 3.866 eV, which no error bar here covers. Against the gap of the spectrum's own bands, HSE06's lies 4.4078 − 3.8340 = 0.5738 eV higher. Moving all their empty levels up by that puts their least direct gap at 3.834 + 0.574 = 4.41 eV.

For an error bar both were run again on a 1×1×1 mesh. First r²SCAN, then HSE06:

```
 k-point     2 :       0.0000    0.5000    0.5000
  band No.  band energies     occupation
    187      -0.7142      2.00000
    188      -0.6104      2.00000
    189       3.2540      0.00000
    190       3.5051      0.00000
```

```
 k-point     2 :       0.0000    0.5000    0.5000
  band No.  band energies     occupation
    187      -1.1259      2.00000
    188      -1.0253      2.00000
    189       3.3850      0.00000
    190       3.6566      0.00000
```

Here the gaps are 3.2540 − (-0.6104) = 3.864 eV and 3.3850 − (-1.0253) = 4.410 eV, so the hybrid's change is +0.546 eV. HSE06's gaps on the two meshes differ by |4.4078 − 4.4103| = 0.0025 eV.

Heavy atoms' orbitals make up part of the band edges, so r²SCAN was also run with spinors and spin–orbit coupling, self-consistently on a 1×1×1 mesh with the band edges' own points added. Without the coupling it gave edges that are already printed above. These are the edges with it, where each level holds one electron.

```
 k-point     2 :       0.0000    0.5000    0.5000
  band No.  band energies     occupation
    373      -0.6643      1.00000
    374      -0.6643      1.00000
    375      -0.5732      1.00000
    376      -0.5732      1.00000
    377       2.6387      0.00000
    378       2.6387      0.00000
    379       2.7787      0.00000
    380       2.7787      0.00000
```

The gap goes from 3.2540 − (-0.6104) = 3.864 eV to 2.6387 − (-0.5732) = 3.212 eV, a change of -0.652 eV. Added to HSE06's gap, that gives 3.76 eV. The spectrum below leaves the coupling out.

#### Which transitions are allowed

A transition's oscillator strength along an axis is f = ΔE |r|² / (ħ²/2m), with r the dipole between its two states, read from VASP's file WAVEDER. It is added up over degenerate levels, for one spin. ħ²/2m is 3.810 eV Å². Here and below, physical constants are CODATA's. V1 is the highest filled band and C1 the lowest empty one. Here a transition counts as allowed if f reaches 0.05 along some axis, as forbidden if it stays under 0.001, and as weak in between. These are the lowest at the points of the further run, among those from at most the 11 highest filled bands to at most the 7 lowest empty ones, with r²SCAN+rVV10's own energies.

At (0, 0.5, 0.5):

| ΔE (eV) | From | To | r² along x, y, z (Å²) | f along x | f along y | f along z | Kind |
| --- | --- | --- | --- | --- | --- | --- | --- |
| 3.834 | V1 (Br p 93%) | C1 (Pb p 64%, Br p 15% and Br s 11%) | 0.0082, 0.0076, 0.0079 | 0.0083 | 0.0076 | 0.0080 | weak |
| 3.939 | V2 (Br p 90%) | C1 (Pb p 64%, Br p 15% and Br s 11%) | 0.0005, 0.0166, 0.0018 | 0.0005 | 0.0171 | 0.0019 | weak |
| 4.031 | V3 (Br p 91%) | C1 (Pb p 64%, Br p 15% and Br s 11%) | 0.0198, 0.0055, 0.1183 | 0.0209 | 0.0059 | 0.1251 | allowed |
| 4.078 | V4 (Br p 91%) | C1 (Pb p 64%, Br p 15% and Br s 11%) | 0.0509, 0.0535, 0.0384 | 0.0544 | 0.0573 | 0.0411 | allowed |
| 4.092 | V1 (Br p 93%) | C2 (Pb p 57% and Br p 19%) | 0.0017, 0.0421, 0.0072 | 0.0018 | 0.0453 | 0.0078 | weak |
| 4.135 | V5 (Br p 94%) | C1 (Pb p 64%, Br p 15% and Br s 11%) | 0.0004, 0.0142, 0.0931 | 0.0004 | 0.0154 | 0.1010 | allowed |
| 4.164 | V6 (Br p 91%) | C1 (Pb p 64%, Br p 15% and Br s 11%) | 0.0414, 0.0865, 0.0065 | 0.0452 | 0.0945 | 0.0071 | allowed |
| 4.192 | V7 (Br p 92%) | C1 (Pb p 64%, Br p 15% and Br s 11%) | 0.0276, 0.0003, 0.0337 | 0.0303 | 0.0004 | 0.0371 | weak |
| 4.197 | V2 (Br p 90%) | C2 (Pb p 57% and Br p 19%) | 0.0005, 0.0736, 0.0095 | 0.0005 | 0.0811 | 0.0104 | allowed |
| 4.203 | V1 (Br p 93%) | C3 (Pb p 61% and Br p 21%) | 0.0028, 0.0093, 0.0020 | 0.0030 | 0.0103 | 0.0022 | weak |
| 4.237 | V8 (Br p 95%) | C1 (Pb p 64%, Br p 15% and Br s 11%) | 0.0345, 0.2407, 0.0931 | 0.0384 | 0.2676 | 0.1035 | allowed |
| 4.266 | V9 (Br p 96%) | C1 (Pb p 64%, Br p 15% and Br s 11%) | 0.0211, 0.0257, 0.0154 | 0.0236 | 0.0288 | 0.0173 | weak |

At Γ:

| ΔE (eV) | From | To | r² along x, y, z (Å²) | f along x | f along y | f along z | Kind |
| --- | --- | --- | --- | --- | --- | --- | --- |
| 3.932 | V1 (Br p 92%) | C1 (Pb p 62% and Br p 17%) | 0.0006, 0.0002, 0.0017 | 0.0006 | 0.0002 | 0.0018 | weak |
| 4.058 | V2 (Br p 94%) | C1 (Pb p 62% and Br p 17%) | 0.0000, 0.0002, 0.0228 | 0.0001 | 0.0002 | 0.0243 | weak |
| 4.069 | V3 (Br p 88%) | C1 (Pb p 62% and Br p 17%) | 0.0024, 0.0006, 0.0011 | 0.0025 | 0.0006 | 0.0012 | weak |
| 4.113 | V1 (Br p 92%) | C2 (Pb p 58%, Br p 18% and Er d 10%) | 0.0000, 0.1358, 0.0084 | 0.0000 | 0.1466 | 0.0091 | allowed |
| 4.182 | V4 (Br p 96%) | C1 (Pb p 62% and Br p 17%) | 0.0002, 0.0023, 0.0000 | 0.0003 | 0.0026 | 0.0000 | weak |
| 4.206 | V5 (Br p 94%) | C1 (Pb p 62% and Br p 17%) | 0.0331, 0.0051, 0.0123 | 0.0365 | 0.0056 | 0.0135 | weak |
| 4.232 | V6 (Br p 93%) | C1 (Pb p 62% and Br p 17%) | 0.0080, 0.0014, 0.0000 | 0.0089 | 0.0015 | 0.0000 | weak |
| 4.235 | V1 (Br p 92%) | C3 (Pb p 63% and Br p 19%) | 0.0006, 0.0011, 0.0046 | 0.0006 | 0.0012 | 0.0052 | weak |
| 4.240 | V2 (Br p 94%) | C2 (Pb p 58%, Br p 18% and Er d 10%) | 0.0020, 0.0142, 0.0001 | 0.0022 | 0.0158 | 0.0001 | weak |
| 4.242 | V7 (Br p 91%) | C1 (Pb p 62% and Br p 17%) | 0.0051, 0.0029, 0.0000 | 0.0057 | 0.0032 | 0.0000 | weak |
| 4.251 | V3 (Br p 88%) | C2 (Pb p 58%, Br p 18% and Er d 10%) | 0.0000, 0.3434, 0.0111 | 0.0000 | 0.3831 | 0.0124 | allowed |
| 4.280 | V8 (Br p 95%) | C1 (Pb p 62% and Br p 17%) | 0.0535, 0.0146, 0.0499 | 0.0601 | 0.0164 | 0.0561 | allowed |

The lowest transition, at (0, 0.5, 0.5), goes from Br p 93% to Pb p 64%, Br p 15% and Br s 11%. It is weak, with f = 0.008 along x. The lowest allowed one at the points listed lies 0.197 eV higher, at (0, 0.5, 0.5).

#### The spectrum

These are rows of VASP's imaginary part, every 0.1 eV and then every 0.5, on the 3×2×2 mesh, from just under the gap, before any shift.

```
  frequency dependent IMAGINARY DIELECTRIC FUNCTION (independent particle, no local field effects) density-density
     E(ev)      X         Y         Z        XY        YZ        ZX
    3.600000    0.000000    0.000000    0.000000    0.000000    0.000000    0.000000
    3.700000    0.000000    0.000000    0.000000    0.000000    0.000000    0.000000
    3.800000    0.000000    0.000000    0.000000    0.000000    0.000000    0.000000
    3.900000    0.001877    0.005978    0.002156    0.002855   -0.002324   -0.001347
    4.000000    0.012316    0.056223    0.017701    0.018307   -0.016476   -0.004617
    4.100000    0.033297    0.433307    0.151167   -0.029007   -0.153887   -0.002865
    4.200000    0.084614    0.879966    0.391800    0.004331   -0.403034   -0.021702
    4.300000    0.336596    1.973934    0.527573    0.011926   -0.323525   -0.088795
    4.400000    0.615440    1.707648    0.493572   -0.153243   -0.060473   -0.236412
    4.500000    1.620150    0.767086    0.899152   -0.443033   -0.048770    0.016117
    4.600000    2.735130    1.239813    1.820065   -0.599818   -0.097562    0.501642
    4.700000    2.712626    1.652423    2.361800   -0.315792    0.139517    0.117403
    4.800000    2.562288    1.775905    3.079243    0.155345    0.328012   -0.017888
    4.900000    3.357961    3.013167    7.903763    0.631379   -0.383236   -0.630401
    5.000000    4.124327    4.286164    7.265401    0.796219   -1.454918   -0.984273
    5.100000    4.618203    4.866883    9.210024    0.309915   -0.775048   -0.923528
    5.200000    5.039695    5.390693    4.814663    0.728302   -1.016875   -0.364477
    5.300000    5.308368    6.505451    5.465066    0.328197   -1.200732   -0.148856
    5.400000    5.592096    4.807636    5.445430    0.631643   -0.501390    0.148956
    5.500000    5.796844    5.610369    4.546282    0.439647    0.198451   -0.156552
    5.600000    5.831300    5.245668    4.215298    0.673964    0.154199    0.547288
    5.700000    5.920129    4.931003    4.053051    0.466680    0.187960    1.065905
    5.800000    5.560283    4.627447    4.407196    0.024900    0.176406    0.230112
    5.900000    4.046884    3.733106    3.404871   -0.356266    0.290322    0.541488
    6.000000    3.508080    3.494731    3.633168   -0.242778    0.171991    0.383742
    6.100000    3.303131    3.133812    3.259605   -0.340325    0.013601    0.525967
    6.200000    2.597903    3.230248    3.006683   -0.418237   -0.062138    0.216290
    6.300000    2.795142    3.377230    3.292141   -0.310366    0.077456    0.283671
    6.400000    2.422356    2.897225    2.626740   -0.151284   -0.144289    0.436371
    6.500000    2.022935    2.372125    2.621389   -0.194942   -0.308467    0.227303
    6.600000    1.997344    2.106039    2.241071   -0.123758    0.014517    0.280053
    6.700000    2.038186    2.439667    1.948826   -0.122028    0.007136    0.154742
    6.800000    2.133132    1.952379    1.796892    0.148441   -0.140609   -0.152304
    6.900000    2.231361    2.612267    1.978581    0.231327   -0.109246    0.057296
    7.000000    2.565605    2.730968    2.178114   -0.050624    0.235817    0.101248
    7.100000    2.792629    2.782619    2.364416   -0.075738    0.115899    0.016487
    7.200000    2.691896    3.352112    2.598352    0.151986    0.412699    0.021264
    7.300000    2.931587    3.695669    2.932911    0.119457    0.241764    0.179675
    7.400000    3.018328    3.843133    3.425964   -0.019233    0.212245   -0.145920
    7.500000    3.536910    3.902609    3.273394   -0.187998    0.457992   -0.107419
    7.600000    3.794862    4.569303    4.418511    0.154208    0.436210   -0.292345
    7.700000    4.055856    4.412533    4.413799    0.152698    0.223248   -0.405411
    7.800000    3.648590    4.451357    3.968287   -0.050484   -0.063099   -0.268394
    7.900000    4.430261    4.412333    4.030127    0.059583    0.239340    0.082739
    8.000000    4.388263    4.298567    4.414252    0.441329   -0.211319   -0.025515
    8.100000    4.474605    4.396460    4.851926    0.108217    0.089546   -0.166232
    8.200000    4.168971    4.051179    4.736608    0.003906   -0.194723   -0.197025
    8.300000    3.985993    4.358854    4.883405   -0.046585   -0.162713   -0.291604
    8.400000    4.272434    4.443816    4.552289    0.019345    0.245908   -0.011092
    8.500000    3.929882    4.046820    4.452291    0.126202    0.058342   -0.055624
    8.600000    4.404416    4.144296    4.449301    0.027697    0.254089   -0.065712
    8.700000    4.298723    4.264459    4.213753    0.352421    0.107023   -0.063167
    8.800000    5.017361    5.160150    4.535162    0.221766   -0.190453   -0.110680
    8.900000    4.954698    4.547188    4.295847   -0.065750    0.532601    0.025445
    9.000000    4.461271    3.857368    3.858682   -0.103512    0.109831    0.182442
    9.100000    4.336082    3.939862    3.552008   -0.227637    0.406769   -0.049640
    9.200000    3.701743    4.120529    3.534584   -0.313735    0.436786   -0.075190
    9.300000    4.172793    3.904976    3.423869   -0.347345    0.150011   -0.143034
    9.400000    4.149832    4.122472    3.193115   -0.445562    0.023284   -0.090771
    9.500000    4.073181    4.391311    3.674241   -0.362608    0.136126   -0.221766
    9.600000    4.299485    4.136627    3.945580   -0.173105   -0.135523   -0.011670
    9.700000    4.121001    4.158921    3.946181    0.013767   -0.337624   -0.061041
    9.800000    3.689055    3.970077    3.803416    0.179078   -0.105589   -0.119498
    9.900000    4.097607    3.672815    3.462566    0.069362    0.152014    0.239617
   10.000000    4.397197    3.724076    3.965447    0.033213    0.053759   -0.034239
   10.100000    3.723776    4.093612    3.569896    0.240775    0.001333    0.013856
   10.200000    3.722569    3.510678    3.621802    0.048209    0.024791    0.129149
   10.300000    4.067731    3.680943    3.865143    0.152564   -0.111267    0.144201
   10.400000    4.099030    3.455458    3.334267   -0.101555   -0.071346    0.246271
   10.500000    4.150091    3.645878    3.572852   -0.028634    0.083525   -0.058659
   10.600000    3.876350    3.467564    3.417550   -0.136941   -0.036595   -0.111738
   10.700000    3.267935    3.257786    3.104941   -0.078360   -0.005849   -0.086231
   10.800000    3.096920    3.117834    2.983019    0.072048    0.075734   -0.007436
   10.900000    3.160523    3.560995    3.003438    0.003772   -0.208421    0.002932
   11.000000    3.334152    3.866606    2.937147    0.095574   -0.112949   -0.050017
   11.100000    2.903299    3.299175    3.053326   -0.106375   -0.023092    0.063773
   11.200000    3.309259    3.088412    3.163871    0.119373   -0.142321    0.090211
   11.300000    2.753155    2.734399    2.853874   -0.183556   -0.125879   -0.023186
   11.400000    3.971187    2.891864    2.941718   -0.098960   -0.110519    0.162870
   11.500000    3.762324    3.165872    3.135657   -0.114013    0.127914    0.145723
   11.600000    3.507760    2.982017    3.056196    0.311867    0.102178    0.386229
   11.700000    2.899234    3.063769    3.233060    0.089431    0.021080   -0.095991
   11.800000    2.793089    2.654799    2.972274   -0.016357    0.056794   -0.037193
   11.900000    2.709924    2.935156    2.951026    0.063246   -0.026423    0.019213
   12.000000    2.517286    2.845474    2.905391    0.281909   -0.070075    0.033685
   12.100000    2.489530    2.609739    2.604744    0.019248   -0.067682    0.089114
   12.200000    2.383843    2.725733    2.829028   -0.030304   -0.161951    0.111755
   12.300000    2.262221    2.377462    2.655896    0.068554    0.103688    0.143598
   12.400000    2.235057    2.187402    2.532634   -0.084040    0.044389    0.052525
   12.500000    2.173673    2.247796    2.635384    0.066594    0.004715    0.136193
   12.600000    1.777655    2.012464    2.147780    0.077570    0.045851    0.052963
   12.700000    2.204006    2.168841    2.239346   -0.013987    0.058988    0.078196
   12.800000    2.021991    1.965188    2.355621    0.026057    0.003477    0.071694
   12.900000    1.848511    1.775709    1.956547   -0.139009    0.024524    0.055776
   13.000000    1.724698    1.686114    2.016009    0.027420   -0.038528   -0.009871
   13.100000    1.685035    1.660706    1.803323    0.046231    0.035085    0.047833
   13.200000    1.683746    1.645824    1.903220   -0.015066   -0.039167    0.035470
   13.300000    1.785491    1.640568    1.902167    0.023576   -0.003391   -0.038881
   13.400000    1.660189    1.731880    1.739209   -0.020942   -0.038686   -0.007035
   13.500000    1.592635    1.559453    1.810865   -0.081264    0.083111    0.012164
   13.600000    1.522578    1.613121    1.647093   -0.038858   -0.009568    0.042898
   13.700000    1.630268    1.525406    1.595780   -0.093723    0.052787    0.010833
   13.800000    1.471984    1.512367    1.526489    0.057435    0.042649   -0.036353
   14.000000    1.490994    1.390753    1.349972   -0.066189   -0.041112    0.000510
   14.500000    1.380634    1.208195    1.184820   -0.053655    0.029729   -0.019616
   15.000000    1.077924    1.055715    1.109509    0.005320    0.007422    0.001681
   15.500000    1.034127    0.945708    1.006683    0.017074    0.012533    0.031815
   16.000000    0.889687    0.867883    0.902058    0.021765   -0.012048    0.041258
   16.500000    0.765038    0.777051    0.804714   -0.009561   -0.003213    0.007728
   17.000000    0.700263    0.697845    0.714000   -0.030606   -0.009317    0.015374
   17.500000    0.608425    0.651122    0.649698   -0.008474   -0.006699    0.025158
   18.000000    0.607005    0.654637    0.633354    0.007311   -0.004001   -0.010606
   18.500000    0.640791    0.601391    0.632143    0.037283   -0.002573   -0.003367
   19.000000    0.564854    0.569115    0.555351    0.014259    0.009439   -0.009468
   19.500000    0.474112    0.494934    0.468302    0.021622    0.006858    0.003801
   20.000000    0.462308    0.425758    0.430973    0.006182    0.018084   -0.011565
   20.500000    0.450015    0.436167    0.416395    0.015343   -0.010568   -0.016744
   21.000000    0.508208    0.565665    0.505032   -0.041999    0.000197    0.081476
   21.500000    0.348836    0.375580    0.379524   -0.005601   -0.032085   -0.008603
   22.000000    0.291498    0.287937    0.280032   -0.002078   -0.009795    0.002152
   22.500000    0.263457    0.248801    0.251896    0.001564    0.008297    0.007466
   23.000000    0.217655    0.224947    0.232340    0.000989   -0.002290    0.007386
   23.500000    0.203249    0.210701    0.206144   -0.001232   -0.002068    0.000445
   24.000000    0.186412    0.182351    0.195490   -0.001606   -0.000557    0.008949
```

Every transition under 30 eV was moved up by the 0.574 eV that brings the gap to HSE06's, with its dipole kept, and ε₁ was found again. That takes the mean static permittivity from 3.83 to 3.63, with principal values from 3.60 to 3.68.

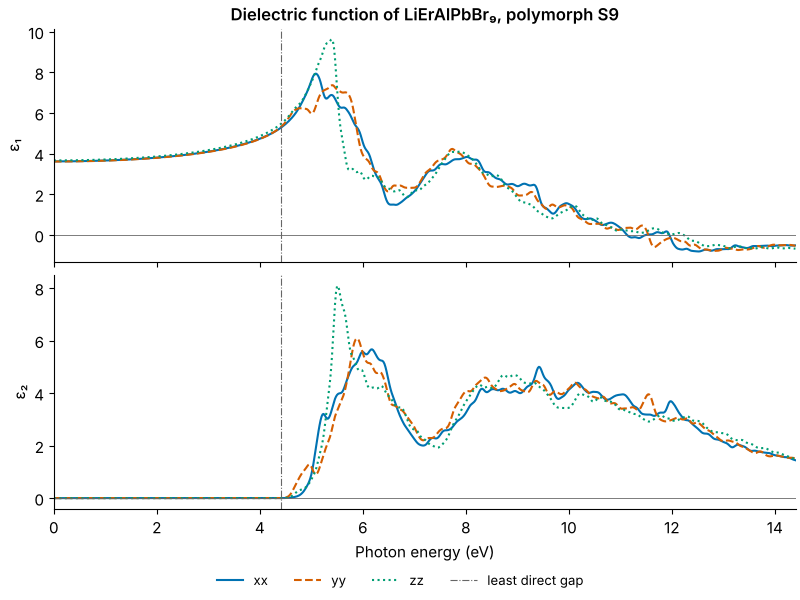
The real (top) and imaginary (bottom) diagonal parts of the dielectric tensor from independent transitions in r²SCAN+rVV10, moved up by 0.57 eV to HSE06's gap, smoothed by 0.05 eV.

The table gives the tensor that results, in the axes above, each value as a mean over 0.02 eV. The complex index is n + ik = √ε, the absorption coefficient is α = 4πk/λ, and the reflectance face on is |(√ε − 1)/(√ε + 1)|². In the table n, k and α are those of the mean of the tensor's diagonal, and R is the mean over its three principal polarisations.

| Energy (eV) | ε₁ xx | ε₁ yy | ε₁ zz | ε₁ xy | ε₁ xz | ε₁ yz | ε₂ xx | ε₂ yy | ε₂ zz | ε₂ xy | ε₂ xz | ε₂ yz | n | k | α (1/µm) | R (%) |
| --- | --- | --- | --- | --- | --- | --- | --- | --- | --- | --- | --- | --- | --- | --- | --- | --- |
| 0.0 | 3.62 | 3.61 | 3.66 | 0.00 | -0.01 | -0.02 | 0.00 | 0.00 | 0.00 | 0.00 | 0.00 | 0.00 | 1.906 | 0.000 | 0.00 | 9.7 |
| 0.5 | 3.63 | 3.62 | 3.68 | 0.00 | -0.01 | -0.02 | 0.00 | 0.00 | 0.00 | 0.00 | 0.00 | 0.00 | 1.908 | 0.000 | 0.00 | 9.8 |
| 1.0 | 3.66 | 3.65 | 3.71 | 0.00 | -0.01 | -0.03 | 0.00 | 0.00 | 0.00 | 0.00 | 0.00 | 0.00 | 1.917 | 0.000 | 0.00 | 9.9 |
| 1.5 | 3.72 | 3.71 | 3.77 | 0.00 | -0.01 | -0.03 | 0.00 | 0.00 | 0.00 | 0.00 | 0.00 | 0.00 | 1.932 | 0.000 | 0.00 | 10.1 |
| 2.0 | 3.80 | 3.79 | 3.86 | 0.00 | -0.01 | -0.03 | 0.00 | 0.00 | 0.00 | 0.00 | 0.00 | 0.00 | 1.954 | 0.000 | 0.00 | 10.4 |
| 2.5 | 3.92 | 3.91 | 3.99 | 0.00 | -0.01 | -0.03 | 0.00 | 0.00 | 0.00 | 0.00 | 0.00 | 0.00 | 1.985 | 0.000 | 0.00 | 10.9 |
| 3.0 | 4.09 | 4.08 | 4.17 | 0.00 | -0.01 | -0.04 | 0.00 | 0.00 | 0.00 | 0.00 | 0.00 | 0.00 | 2.029 | 0.000 | 0.00 | 11.5 |
| 3.5 | 4.34 | 4.33 | 4.44 | 0.00 | -0.02 | -0.05 | 0.00 | 0.00 | 0.00 | 0.00 | 0.00 | 0.00 | 2.091 | 0.000 | 0.00 | 12.4 |
| 3.6 | 4.41 | 4.39 | 4.51 | 0.00 | -0.02 | -0.06 | 0.00 | 0.00 | 0.00 | 0.00 | 0.00 | 0.00 | 2.106 | 0.000 | 0.00 | 12.7 |
| 3.7 | 4.48 | 4.46 | 4.58 | 0.00 | -0.02 | -0.06 | 0.00 | 0.00 | 0.00 | 0.00 | 0.00 | 0.00 | 2.123 | 0.000 | 0.00 | 12.9 |
| 3.8 | 4.55 | 4.54 | 4.66 | 0.00 | -0.02 | -0.07 | 0.00 | 0.00 | 0.00 | 0.00 | 0.00 | 0.00 | 2.141 | 0.000 | 0.00 | 13.2 |
| 3.9 | 4.64 | 4.62 | 4.75 | -0.01 | -0.02 | -0.07 | 0.00 | 0.00 | 0.00 | 0.00 | 0.00 | 0.00 | 2.161 | 0.000 | 0.00 | 13.5 |
| 4.0 | 4.73 | 4.72 | 4.86 | -0.01 | -0.03 | -0.08 | 0.00 | 0.00 | 0.00 | 0.00 | 0.00 | 0.00 | 2.184 | 0.000 | 0.00 | 13.8 |
| 4.1 | 4.84 | 4.83 | 4.97 | -0.01 | -0.03 | -0.09 | 0.00 | 0.00 | 0.00 | 0.00 | 0.00 | 0.00 | 2.208 | 0.000 | 0.00 | 14.2 |
| 4.2 | 4.95 | 4.95 | 5.10 | -0.01 | -0.03 | -0.10 | 0.00 | 0.00 | 0.00 | 0.00 | 0.00 | 0.00 | 2.237 | 0.000 | 0.00 | 14.6 |
| 4.3 | 5.09 | 5.10 | 5.25 | -0.01 | -0.03 | -0.11 | 0.00 | 0.00 | 0.00 | 0.00 | 0.00 | 0.00 | 2.269 | 0.000 | 0.00 | 15.1 |
| 4.4 | 5.25 | 5.28 | 5.43 | -0.02 | -0.04 | -0.13 | 0.00 | 0.00 | 0.00 | 0.00 | 0.00 | 0.00 | 2.307 | 0.000 | 0.00 | 15.6 |
| 4.5 | 5.45 | 5.53 | 5.66 | -0.02 | -0.05 | -0.17 | 0.00 | 0.01 | 0.00 | 0.01 | 0.00 | 0.00 | 2.355 | 0.001 | 0.06 | 16.3 |
| 4.6 | 5.69 | 5.92 | 5.96 | -0.05 | -0.05 | -0.24 | 0.02 | 0.10 | 0.03 | 0.02 | 0.00 | -0.03 | 2.421 | 0.011 | 0.49 | 17.2 |
| 4.7 | 6.00 | 6.18 | 6.29 | -0.07 | -0.06 | -0.28 | 0.06 | 0.60 | 0.23 | -0.02 | -0.01 | -0.25 | 2.482 | 0.060 | 2.85 | 18.2 |
| 4.8 | 6.42 | 6.22 | 6.46 | -0.12 | -0.08 | 0.04 | 0.14 | 0.99 | 0.36 | 0.02 | -0.01 | -0.35 | 2.525 | 0.098 | 4.77 | 18.9 |
| 4.9 | 6.94 | 6.11 | 6.93 | -0.22 | -0.13 | 0.04 | 0.36 | 0.82 | 0.39 | -0.19 | -0.10 | 0.03 | 2.583 | 0.101 | 5.02 | 19.6 |
| 5.0 | 7.64 | 5.71 | 7.59 | -0.19 | 0.13 | -0.13 | 0.57 | 1.26 | 0.64 | -0.17 | -0.10 | -0.12 | 2.646 | 0.155 | 7.88 | 20.5 |
| 5.1 | 8.10 | 6.44 | 8.22 | 0.09 | 0.10 | -0.11 | 2.14 | 0.77 | 0.86 | -0.45 | -0.04 | -0.04 | 2.763 | 0.227 | 11.74 | 22.2 |
| 5.2 | 7.59 | 7.07 | 8.62 | 0.20 | -0.21 | 0.00 | 3.36 | 1.51 | 1.99 | -0.89 | 0.44 | -0.07 | 2.815 | 0.406 | 21.40 | 23.7 |
| 5.3 | 6.61 | 7.27 | 10.06 | 0.68 | -0.47 | -0.29 | 2.61 | 2.10 | 3.68 | -0.46 | 0.42 | -0.01 | 2.867 | 0.488 | 26.21 | 24.3 |
| 5.4 | 7.11 | 7.64 | 10.25 | 0.83 | -0.75 | -0.39 | 3.20 | 2.47 | 4.43 | 0.18 | -0.07 | 0.43 | 2.943 | 0.572 | 31.30 | 25.6 |
| 5.5 | 6.46 | 6.85 | 6.49 | 0.52 | -0.22 | -1.19 | 3.87 | 3.18 | 9.60 | 0.64 | -1.30 | -1.06 | 2.759 | 1.006 | 56.08 | 26.9 |
| 5.6 | 6.15 | 6.67 | 5.02 | 0.12 | 0.22 | 0.25 | 3.63 | 3.70 | 6.29 | 0.46 | -0.81 | -0.85 | 2.591 | 0.876 | 49.72 | 24.7 |
| 5.7 | 5.99 | 6.96 | 2.41 | 0.21 | 0.68 | -0.05 | 4.66 | 4.61 | 5.70 | 0.55 | -0.47 | -0.47 | 2.477 | 1.007 | 58.20 | 25.7 |
| 5.8 | 5.54 | 6.49 | 3.64 | 0.18 | 0.48 | 0.07 | 5.28 | 5.97 | 5.58 | 0.72 | -0.22 | -0.89 | 2.538 | 1.105 | 64.96 | 26.2 |
| 5.9 | 5.23 | 4.89 | 2.71 | -0.06 | 0.53 | 0.65 | 4.96 | 5.94 | 4.21 | 0.27 | -0.47 | -1.00 | 2.333 | 1.080 | 64.56 | 24.1 |
| 6.0 | 4.15 | 4.08 | 2.58 | -0.25 | 0.65 | 1.08 | 6.01 | 5.27 | 5.07 | 0.43 | -0.17 | -0.76 | 2.251 | 1.210 | 73.61 | 25.8 |
| 6.1 | 4.02 | 3.75 | 2.67 | -0.27 | 0.88 | 0.78 | 5.20 | 4.76 | 4.01 | 0.52 | 0.00 | 0.11 | 2.156 | 1.080 | 66.79 | 22.8 |
| 6.2 | 3.24 | 3.08 | 2.94 | -0.61 | 0.66 | 0.84 | 5.77 | 4.80 | 4.35 | 0.86 | 0.61 | 0.27 | 2.114 | 1.176 | 73.92 | 23.9 |
| 6.3 | 2.57 | 3.35 | 2.94 | -0.78 | -0.17 | 0.48 | 5.31 | 4.40 | 3.97 | 0.16 | 0.57 | 0.29 | 2.048 | 1.113 | 71.08 | 22.4 |
| 6.4 | 2.38 | 2.45 | 2.34 | -0.74 | 0.03 | 0.39 | 5.24 | 4.31 | 4.06 | -0.23 | 0.17 | 0.34 | 1.939 | 1.170 | 75.87 | 22.5 |
| 6.5 | 1.58 | 1.96 | 2.39 | -0.37 | 0.06 | 0.06 | 4.53 | 3.80 | 3.88 | -0.44 | 0.28 | 0.29 | 1.803 | 1.128 | 74.30 | 21.0 |
| 6.6 | 1.69 | 2.63 | 2.17 | -0.38 | 0.17 | -0.15 | 4.01 | 3.59 | 3.54 | -0.48 | 0.37 | 0.14 | 1.797 | 1.033 | 69.11 | 19.1 |
| 6.7 | 1.55 | 2.49 | 2.30 | -0.09 | -0.28 | -0.14 | 3.07 | 3.19 | 3.26 | -0.48 | 0.13 | 0.00 | 1.721 | 0.921 | 62.57 | 16.7 |
| 6.8 | 1.75 | 2.29 | 1.94 | -0.10 | -0.03 | -0.14 | 2.76 | 3.29 | 3.27 | -0.54 | 0.18 | -0.19 | 1.686 | 0.921 | 63.50 | 16.2 |
| 6.9 | 1.81 | 2.18 | 1.75 | 0.15 | -0.21 | 0.03 | 2.61 | 3.00 | 2.61 | -0.39 | 0.17 | -0.18 | 1.621 | 0.846 | 59.14 | 14.5 |
| 7.0 | 2.13 | 2.28 | 2.26 | 0.14 | -0.17 | 0.25 | 2.33 | 2.84 | 2.63 | -0.17 | 0.27 | -0.16 | 1.680 | 0.774 | 54.89 | 13.8 |
| 7.1 | 2.49 | 2.49 | 2.07 | 0.23 | -0.24 | 0.45 | 2.03 | 2.30 | 2.37 | -0.19 | 0.14 | -0.12 | 1.672 | 0.669 | 48.13 | 12.3 |
| 7.2 | 2.83 | 3.02 | 2.49 | 0.15 | -0.21 | 0.24 | 1.94 | 2.21 | 2.41 | -0.15 | 0.25 | 0.11 | 1.778 | 0.615 | 44.86 | 12.3 |
| 7.3 | 3.25 | 3.13 | 2.68 | 0.33 | -0.38 | 0.14 | 2.23 | 2.28 | 1.96 | 0.13 | 0.00 | 0.12 | 1.835 | 0.588 | 43.48 | 12.5 |
| 7.4 | 3.15 | 3.63 | 2.87 | 0.20 | -0.17 | 0.23 | 2.21 | 2.32 | 1.99 | 0.16 | -0.05 | -0.10 | 1.884 | 0.577 | 43.29 | 12.9 |
| 7.5 | 3.58 | 3.71 | 3.38 | 0.01 | -0.17 | 0.41 | 2.34 | 2.57 | 1.95 | 0.20 | -0.06 | -0.01 | 1.973 | 0.579 | 44.01 | 14.0 |
| 7.6 | 3.39 | 3.71 | 3.69 | 0.00 | -0.27 | 0.16 | 2.63 | 2.68 | 2.15 | -0.01 | 0.03 | 0.04 | 1.996 | 0.623 | 47.97 | 14.8 |
| 7.7 | 3.54 | 4.28 | 4.15 | 0.08 | -0.23 | 0.46 | 2.64 | 2.73 | 2.55 | 0.03 | -0.18 | 0.24 | 2.094 | 0.630 | 49.16 | 16.0 |
| 7.8 | 3.76 | 4.05 | 4.12 | 0.06 | -0.04 | 0.27 | 2.95 | 3.58 | 3.06 | 0.18 | 0.04 | 0.46 | 2.130 | 0.750 | 59.29 | 17.7 |
| 7.9 | 3.72 | 4.04 | 4.18 | -0.04 | -0.24 | 0.17 | 3.04 | 3.84 | 3.46 | -0.06 | 0.14 | 0.23 | 2.150 | 0.801 | 64.13 | 18.6 |
| 8.0 | 3.79 | 3.73 | 4.00 | -0.01 | -0.18 | 0.21 | 3.16 | 4.07 | 3.82 | 0.06 | -0.05 | 0.36 | 2.139 | 0.860 | 69.73 | 19.2 |
| 8.1 | 3.70 | 3.51 | 3.97 | 0.32 | -0.06 | -0.04 | 3.56 | 3.90 | 4.14 | 0.14 | 0.12 | 0.49 | 2.133 | 0.907 | 74.43 | 19.8 |
| 8.2 | 3.75 | 3.33 | 3.53 | -0.11 | -0.20 | -0.42 | 3.54 | 4.42 | 4.18 | -0.14 | -0.07 | 0.25 | 2.111 | 0.958 | 79.65 | 20.4 |
| 8.3 | 3.53 | 3.18 | 3.05 | 0.23 | -0.05 | -0.10 | 4.23 | 4.56 | 4.40 | 0.40 | -0.14 | 0.36 | 2.088 | 1.053 | 88.57 | 21.5 |
| 8.4 | 3.23 | 2.77 | 3.21 | -0.01 | -0.11 | -0.11 | 3.86 | 4.76 | 4.37 | 0.12 | -0.38 | -0.06 | 2.047 | 1.058 | 90.04 | 21.3 |
| 8.5 | 2.95 | 2.39 | 2.86 | 0.03 | -0.08 | -0.32 | 4.21 | 4.30 | 4.28 | 0.01 | -0.21 | -0.05 | 1.974 | 1.080 | 93.01 | 21.2 |
| 8.6 | 2.65 | 2.29 | 2.89 | -0.21 | -0.16 | -0.05 | 4.10 | 4.32 | 4.58 | 0.22 | -0.05 | -0.25 | 1.959 | 1.106 | 96.43 | 21.5 |
| 8.7 | 2.63 | 2.30 | 2.65 | -0.33 | -0.11 | 0.02 | 4.23 | 4.23 | 4.87 | -0.17 | -0.29 | -0.07 | 1.954 | 1.136 | 100.21 | 22.0 |
| 8.8 | 2.39 | 2.42 | 2.15 | -0.13 | -0.09 | 0.17 | 4.08 | 4.24 | 4.59 | -0.16 | -0.24 | 0.07 | 1.898 | 1.133 | 101.05 | 21.6 |
| 8.9 | 2.54 | 2.42 | 2.20 | 0.19 | 0.23 | 0.39 | 4.03 | 4.10 | 4.68 | 0.14 | -0.11 | 0.08 | 1.908 | 1.120 | 100.99 | 21.5 |
| 9.0 | 2.28 | 1.89 | 1.91 | -0.09 | 0.00 | 0.03 | 4.06 | 4.17 | 4.69 | -0.05 | -0.09 | 0.15 | 1.842 | 1.168 | 106.56 | 22.0 |
| 9.1 | 2.60 | 2.02 | 1.62 | 0.03 | 0.10 | 0.13 | 4.06 | 4.02 | 4.34 | 0.21 | -0.11 | 0.13 | 1.832 | 1.129 | 104.13 | 21.3 |
| 9.2 | 2.39 | 1.88 | 1.52 | 0.05 | -0.05 | -0.14 | 4.44 | 3.95 | 4.51 | 0.11 | -0.06 | 0.07 | 1.823 | 1.180 | 110.04 | 22.2 |
| 9.3 | 2.44 | 2.20 | 1.51 | -0.36 | -0.04 | -0.01 | 4.31 | 4.30 | 4.48 | 0.11 | -0.15 | 0.07 | 1.853 | 1.177 | 110.95 | 22.4 |
| 9.4 | 2.26 | 1.41 | 1.10 | -0.59 | 0.03 | 0.37 | 5.22 | 4.29 | 4.20 | -0.02 | -0.16 | 0.02 | 1.792 | 1.275 | 121.43 | 24.2 |
| 9.5 | 1.24 | 1.46 | 0.95 | -0.24 | 0.13 | 0.00 | 4.40 | 4.37 | 4.22 | -0.20 | -0.23 | 0.30 | 1.691 | 1.281 | 123.31 | 23.8 |
| 9.6 | 1.22 | 1.28 | 0.92 | -0.20 | -0.02 | 0.07 | 4.41 | 3.79 | 3.86 | -0.11 | 0.11 | 0.25 | 1.631 | 1.233 | 119.94 | 22.7 |
| 9.7 | 0.91 | 1.56 | 0.75 | -0.07 | -0.03 | -0.21 | 4.05 | 4.23 | 3.68 | -0.04 | -0.06 | 0.23 | 1.613 | 1.236 | 121.53 | 22.9 |
| 9.8 | 1.37 | 1.29 | 1.01 | -0.14 | -0.02 | -0.26 | 3.61 | 3.91 | 3.45 | -0.14 | -0.07 | 0.39 | 1.593 | 1.147 | 113.91 | 20.7 |
| 9.9 | 1.36 | 1.49 | 1.13 | -0.26 | 0.00 | -0.20 | 3.77 | 3.89 | 3.47 | -0.30 | -0.09 | 0.32 | 1.622 | 1.143 | 114.71 | 20.7 |
| 10.0 | 1.47 | 1.31 | 1.28 | -0.03 | 0.07 | -0.22 | 4.14 | 4.03 | 3.43 | -0.53 | -0.10 | -0.05 | 1.651 | 1.171 | 118.69 | 21.3 |
| 10.1 | 1.49 | 1.17 | 1.45 | 0.24 | 0.25 | -0.30 | 4.37 | 4.52 | 3.59 | -0.51 | -0.09 | 0.07 | 1.695 | 1.227 | 125.58 | 22.6 |
| 10.2 | 1.06 | 0.82 | 1.28 | 0.35 | 0.02 | -0.29 | 4.46 | 4.23 | 4.18 | -0.30 | -0.20 | -0.14 | 1.655 | 1.297 | 134.07 | 24.2 |
| 10.3 | 0.85 | 0.76 | 0.94 | 0.29 | 0.21 | 0.06 | 4.06 | 4.18 | 3.85 | -0.12 | -0.04 | -0.16 | 1.577 | 1.278 | 133.46 | 23.8 |
| 10.4 | 0.89 | 0.49 | 0.66 | 0.15 | 0.24 | -0.04 | 3.91 | 3.89 | 3.86 | 0.06 | -0.08 | -0.11 | 1.521 | 1.277 | 134.62 | 23.9 |
| 10.5 | 0.59 | 0.60 | 0.90 | 0.10 | -0.03 | -0.03 | 4.07 | 3.91 | 3.61 | 0.08 | -0.01 | 0.06 | 1.520 | 1.271 | 135.22 | 23.7 |
| 10.6 | 0.35 | 0.61 | 0.70 | 0.16 | 0.11 | -0.10 | 4.03 | 3.66 | 3.94 | 0.09 | -0.06 | 0.08 | 1.495 | 1.297 | 139.36 | 24.4 |
| 10.7 | 0.52 | 0.22 | 0.53 | -0.09 | 0.14 | -0.08 | 3.72 | 3.90 | 3.61 | 0.06 | 0.04 | -0.12 | 1.447 | 1.294 | 140.29 | 24.5 |
| 10.8 | 0.60 | 0.39 | 0.37 | -0.04 | 0.14 | -0.06 | 3.76 | 3.58 | 3.76 | -0.01 | 0.10 | 0.09 | 1.445 | 1.280 | 140.12 | 24.1 |
| 10.9 | 0.50 | 0.31 | 0.16 | -0.17 | 0.10 | -0.05 | 3.90 | 3.66 | 3.62 | 0.00 | 0.24 | -0.12 | 1.426 | 1.307 | 144.41 | 25.0 |
| 11.0 | 0.33 | 0.27 | 0.31 | -0.02 | -0.16 | 0.05 | 3.80 | 3.24 | 3.22 | -0.09 | 0.07 | -0.03 | 1.367 | 1.252 | 139.55 | 23.7 |
| 11.1 | 0.03 | 0.27 | 0.13 | -0.02 | 0.10 | -0.15 | 3.99 | 3.44 | 3.23 | 0.00 | 0.17 | 0.08 | 1.361 | 1.306 | 146.89 | 25.2 |
| 11.2 | -0.18 | 0.46 | 0.11 | 0.07 | 0.03 | -0.02 | 3.72 | 3.41 | 3.33 | -0.07 | 0.05 | 0.02 | 1.346 | 1.296 | 147.17 | 25.1 |
| 11.3 | 0.02 | 0.21 | 0.17 | 0.17 | 0.02 | -0.13 | 3.55 | 3.51 | 3.34 | -0.10 | -0.15 | -0.08 | 1.342 | 1.292 | 147.97 | 25.0 |
| 11.4 | -0.14 | 0.60 | 0.05 | 0.06 | 0.14 | -0.13 | 3.08 | 3.29 | 3.12 | 0.01 | -0.02 | 0.01 | 1.291 | 1.224 | 141.47 | 23.7 |
| 11.5 | -0.04 | 0.39 | 0.08 | 0.21 | 0.12 | -0.06 | 3.19 | 3.79 | 3.02 | 0.05 | 0.18 | -0.14 | 1.319 | 1.264 | 147.31 | 24.6 |
| 11.6 | -0.05 | -0.54 | 0.28 | -0.03 | 0.09 | 0.03 | 3.30 | 4.08 | 3.01 | 0.32 | 0.03 | -0.16 | 1.296 | 1.336 | 157.02 | 26.3 |
| 11.7 | 0.27 | -0.60 | 0.29 | 0.00 | 0.08 | 0.01 | 3.12 | 3.13 | 3.12 | 0.03 | 0.06 | -0.04 | 1.247 | 1.252 | 148.49 | 24.9 |
| 11.8 | 0.08 | -0.32 | 0.21 | -0.15 | 0.00 | -0.02 | 3.18 | 2.88 | 3.22 | 0.02 | 0.04 | -0.21 | 1.241 | 1.246 | 149.01 | 24.7 |
| 11.9 | 0.50 | -0.16 | 0.16 | 0.02 | 0.07 | 0.12 | 3.02 | 2.93 | 2.98 | -0.11 | -0.02 | -0.19 | 1.255 | 1.186 | 143.11 | 22.8 |
| 12.0 | -0.63 | -0.18 | -0.02 | 0.12 | 0.01 | 0.10 | 3.53 | 2.95 | 2.84 | -0.01 | 0.10 | -0.06 | 1.191 | 1.303 | 158.50 | 26.5 |
| 12.1 | -0.92 | -0.22 | 0.04 | 0.24 | -0.02 | 0.09 | 3.31 | 3.04 | 2.78 | -0.11 | 0.12 | -0.10 | 1.162 | 1.310 | 160.67 | 27.2 |
| 12.2 | -0.88 | -0.42 | -0.06 | 0.07 | -0.33 | 0.08 | 3.11 | 2.99 | 3.18 | 0.25 | 0.17 | 0.23 | 1.157 | 1.338 | 165.50 | 28.3 |
| 12.3 | -0.55 | -0.44 | -0.08 | -0.02 | -0.25 | 0.10 | 3.00 | 3.15 | 3.15 | 0.06 | -0.36 | 0.20 | 1.176 | 1.319 | 164.43 | 27.7 |
| 12.4 | -0.78 | -0.46 | -0.31 | 0.13 | 0.13 | -0.07 | 2.79 | 2.63 | 2.85 | 0.15 | 0.04 | 0.03 | 1.070 | 1.288 | 161.93 | 28.1 |
| 12.5 | -0.81 | -0.60 | -0.33 | 0.01 | 0.02 | 0.04 | 2.64 | 2.93 | 2.95 | 0.10 | -0.05 | -0.01 | 1.077 | 1.319 | 167.12 | 29.0 |
| 12.6 | -0.74 | -0.75 | -0.50 | -0.08 | 0.10 | -0.05 | 2.43 | 2.79 | 2.97 | 0.15 | 0.04 | -0.17 | 1.035 | 1.318 | 168.35 | 29.7 |
| 12.7 | -0.72 | -0.69 | -0.51 | -0.10 | 0.10 | 0.04 | 2.48 | 2.62 | 2.57 | 0.01 | 0.12 | -0.10 | 0.999 | 1.281 | 164.83 | 29.1 |
| 12.8 | -0.80 | -0.84 | -0.56 | -0.02 | -0.02 | 0.07 | 2.22 | 2.36 | 2.33 | -0.02 | 0.00 | 0.00 | 0.918 | 1.256 | 162.90 | 30.2 |
| 12.9 | -0.70 | -0.82 | -0.56 | -0.05 | 0.04 | -0.02 | 2.27 | 2.36 | 2.51 | 0.20 | 0.20 | -0.03 | 0.945 | 1.260 | 164.71 | 29.8 |
| 13.0 | -0.73 | -0.64 | -0.51 | 0.01 | 0.02 | 0.00 | 2.11 | 2.17 | 2.48 | 0.02 | 0.08 | 0.08 | 0.925 | 1.217 | 160.36 | 28.8 |
| 13.1 | -0.79 | -0.61 | -0.76 | -0.06 | -0.08 | 0.05 | 2.15 | 2.23 | 2.48 | 0.08 | 0.04 | -0.02 | 0.916 | 1.249 | 165.85 | 29.9 |
| 13.2 | -0.45 | -0.58 | -0.56 | -0.08 | 0.02 | -0.04 | 1.88 | 2.16 | 2.29 | 0.02 | 0.08 | 0.05 | 0.907 | 1.164 | 155.71 | 27.3 |
| 13.3 | -0.64 | -0.82 | -0.56 | -0.01 | -0.06 | -0.01 | 2.07 | 2.01 | 2.17 | 0.03 | 0.10 | 0.00 | 0.871 | 1.196 | 161.29 | 29.4 |
| 13.4 | -0.60 | -0.71 | -0.72 | -0.06 | -0.03 | -0.02 | 2.01 | 2.03 | 2.21 | 0.07 | 0.11 | 0.01 | 0.869 | 1.197 | 162.51 | 29.4 |
| 13.5 | -0.68 | -0.71 | -0.61 | 0.00 | -0.10 | 0.01 | 1.79 | 1.85 | 2.10 | -0.07 | 0.01 | 0.11 | 0.825 | 1.160 | 158.71 | 29.6 |
| 13.6 | -0.49 | -0.62 | -0.69 | -0.04 | -0.07 | 0.00 | 1.87 | 1.69 | 1.98 | -0.04 | -0.04 | -0.01 | 0.818 | 1.126 | 155.18 | 28.5 |
| 13.7 | -0.51 | -0.49 | -0.59 | -0.02 | -0.05 | -0.04 | 1.76 | 1.86 | 1.89 | 0.05 | 0.05 | -0.01 | 0.831 | 1.104 | 153.34 | 27.3 |
| 13.8 | -0.53 | -0.65 | -0.62 | -0.08 | -0.07 | -0.03 | 1.73 | 1.64 | 1.94 | 0.02 | 0.02 | -0.02 | 0.797 | 1.111 | 155.43 | 28.6 |
| 13.9 | -0.55 | -0.54 | -0.69 | -0.11 | -0.02 | -0.02 | 1.75 | 1.57 | 1.78 | -0.11 | -0.04 | 0.04 | 0.778 | 1.095 | 154.24 | 28.7 |
| 14.0 | -0.54 | -0.46 | -0.63 | -0.02 | -0.02 | 0.03 | 1.58 | 1.63 | 1.63 | -0.04 | -0.03 | -0.04 | 0.761 | 1.060 | 150.35 | 28.0 |
| 14.1 | -0.53 | -0.52 | -0.70 | 0.03 | -0.03 | -0.03 | 1.61 | 1.60 | 1.75 | -0.01 | 0.02 | 0.03 | 0.766 | 1.080 | 154.40 | 28.5 |
| 14.2 | -0.48 | -0.55 | -0.67 | -0.06 | -0.11 | 0.04 | 1.57 | 1.59 | 1.60 | -0.10 | -0.03 | 0.02 | 0.749 | 1.060 | 152.56 | 28.5 |
| 14.3 | -0.56 | -0.45 | -0.63 | 0.02 | -0.07 | -0.03 | 1.51 | 1.55 | 1.57 | -0.09 | -0.03 | 0.03 | 0.737 | 1.046 | 151.58 | 28.3 |
| 14.4 | -0.51 | -0.55 | -0.68 | -0.04 | -0.03 | -0.01 | 1.42 | 1.50 | 1.39 | -0.04 | -0.07 | 0.02 | 0.697 | 1.032 | 150.62 | 29.4 |
| 14.5 | -0.38 | -0.52 | -0.63 | -0.04 | 0.01 | -0.09 | 1.45 | 1.45 | 1.48 | -0.04 | -0.11 | 0.01 | 0.720 | 1.014 | 149.07 | 27.8 |
| 15.0 | -0.28 | -0.40 | -0.42 | 0.03 | 0.02 | 0.01 | 1.23 | 1.18 | 1.17 | -0.08 | -0.01 | 0.00 | 0.664 | 0.898 | 136.51 | 25.7 |
| 15.5 | -0.32 | -0.35 | -0.30 | 0.02 | 0.03 | -0.04 | 1.14 | 1.02 | 1.05 | 0.04 | 0.02 | -0.07 | 0.630 | 0.851 | 133.67 | 25.7 |
| 16.0 | -0.26 | -0.28 | -0.22 | 0.04 | -0.01 | -0.04 | 0.99 | 0.95 | 0.99 | 0.02 | 0.05 | 0.01 | 0.614 | 0.794 | 128.77 | 24.1 |
| 16.5 | -0.16 | -0.17 | -0.18 | 0.00 | 0.03 | 0.01 | 0.84 | 0.87 | 0.87 | 0.03 | 0.00 | -0.06 | 0.594 | 0.722 | 120.79 | 22.5 |
| 17.0 | -0.07 | -0.04 | -0.07 | -0.03 | 0.01 | 0.01 | 0.79 | 0.77 | 0.81 | -0.02 | 0.03 | -0.01 | 0.605 | 0.654 | 112.74 | 19.5 |
| 17.5 | -0.09 | -0.04 | -0.03 | 0.01 | 0.00 | -0.01 | 0.73 | 0.70 | 0.69 | -0.03 | 0.01 | 0.00 | 0.572 | 0.618 | 109.68 | 19.8 |
| 18.0 | 0.02 | 0.05 | 0.04 | 0.03 | 0.00 | 0.01 | 0.63 | 0.66 | 0.66 | -0.01 | 0.01 | 0.01 | 0.586 | 0.554 | 101.12 | 17.0 |
| 18.5 | 0.10 | 0.10 | 0.10 | 0.03 | 0.01 | 0.02 | 0.66 | 0.62 | 0.60 | 0.01 | 0.00 | 0.00 | 0.606 | 0.519 | 97.27 | 14.9 |
| 19.0 | 0.11 | 0.11 | 0.17 | 0.00 | 0.00 | 0.00 | 0.64 | 0.62 | 0.64 | 0.04 | -0.01 | -0.01 | 0.621 | 0.508 | 97.75 | 14.0 |
| 19.5 | 0.10 | 0.12 | 0.06 | -0.01 | 0.00 | 0.01 | 0.59 | 0.58 | 0.58 | 0.03 | -0.02 | -0.02 | 0.586 | 0.498 | 98.46 | 15.2 |
| 20.0 | 0.16 | 0.15 | 0.17 | -0.01 | 0.00 | 0.01 | 0.49 | 0.51 | 0.47 | 0.01 | -0.02 | 0.00 | 0.581 | 0.419 | 85.01 | 13.1 |
| 20.5 | 0.24 | 0.22 | 0.25 | 0.00 | 0.00 | 0.00 | 0.45 | 0.43 | 0.45 | 0.02 | -0.02 | -0.01 | 0.610 | 0.364 | 75.66 | 10.5 |
| 21.0 | 0.34 | 0.23 | 0.26 | -0.02 | 0.02 | 0.03 | 0.50 | 0.57 | 0.54 | 0.00 | 0.01 | -0.01 | 0.664 | 0.405 | 86.16 | 9.5 |
| 21.5 | 0.15 | 0.16 | 0.17 | 0.00 | 0.02 | -0.03 | 0.64 | 0.69 | 0.69 | 0.00 | -0.07 | 0.06 | 0.653 | 0.516 | 112.42 | 12.9 |
| 22.0 | 0.13 | 0.13 | 0.13 | -0.01 | 0.01 | -0.02 | 0.36 | 0.39 | 0.36 | 0.00 | 0.01 | -0.02 | 0.512 | 0.363 | 81.04 | 15.4 |
| 22.5 | 0.20 | 0.19 | 0.20 | -0.01 | -0.01 | 0.00 | 0.28 | 0.29 | 0.27 | 0.01 | 0.00 | 0.00 | 0.518 | 0.269 | 61.39 | 12.8 |
| 23.0 | 0.26 | 0.26 | 0.27 | 0.00 | 0.01 | 0.00 | 0.25 | 0.24 | 0.24 | 0.01 | 0.01 | 0.01 | 0.560 | 0.219 | 51.00 | 9.7 |
| 23.5 | 0.32 | 0.31 | 0.31 | 0.00 | 0.00 | 0.00 | 0.24 | 0.23 | 0.23 | 0.00 | 0.01 | -0.01 | 0.593 | 0.198 | 47.08 | 7.9 |
| 24.0 | 0.34 | 0.35 | 0.34 | 0.00 | 0.00 | 0.00 | 0.22 | 0.22 | 0.21 | 0.00 | 0.00 | 0.00 | 0.611 | 0.175 | 42.66 | 6.9 |
| 24.5 | 0.37 | 0.36 | 0.38 | 0.00 | 0.00 | 0.00 | 0.18 | 0.18 | 0.18 | -0.01 | 0.01 | 0.00 | 0.626 | 0.144 | 35.88 | 6.0 |
| 25.0 | 0.40 | 0.40 | 0.40 | 0.00 | 0.00 | 0.00 | 0.17 | 0.17 | 0.18 | 0.00 | 0.00 | 0.00 | 0.646 | 0.135 | 34.13 | 5.2 |

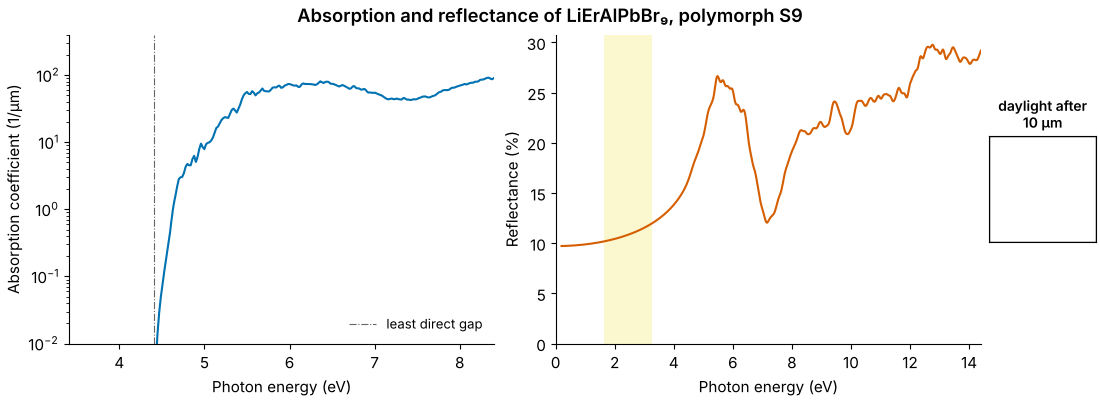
The absorption coefficient of the mean permittivity (left), and the reflectance face on as a mean over polarisations, smoothed by 0.05 eV (middle), moved up by 0.57 eV to HSE06's gap. Yellow marks the visible range. The square is the colour of daylight after 10 µm of the crystal, with no loss to reflection.

Daylight that has passed 10 µm of the crystal has the CIELAB coordinates L* 100, a* 0, b* 0, which is colourless. With no shift it has L* 100, a* 0, b* 0, which is colourless. Daylight and the eye are the CIE's standards, D65 and the observer of 1931. Excitons, which are left out, absorb below the gap, and so could colour it.

These are the most prominent peaks of the mean ε₂ between bands below 14 eV, after smoothing by 0.1 eV. The shares are those of the transitions within 0.25 eV of each, by the shells on which they start and end.

| Energy (eV) | ε₂ | Largest shares |
| --- | --- | --- |
| 5.88 | 5.35 | Br p → Pb p 37%, Br p → Er d 29% and Br p → Br p 16% |
| 9.40 | 4.45 | Br p → Br p 22%, Br p → Er d 21% and Br p → Br d 15% |

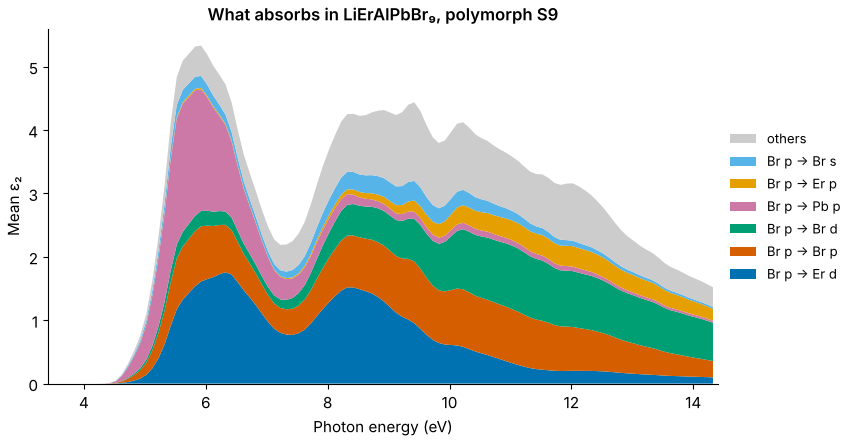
The mean ε₂, moved up by 0.57 eV to HSE06's gap, smoothed by 0.1 eV and split by the shells on which its transitions start and end. The shares are those at the coarser mesh's points, by the states' weights in the atoms' spheres.

#### Energy loss and films

A fast electron loses energy in proportion to −Im(1/ε), which peaks at a plasmon, where ε₁ passes through zero. A peak at which ε₁ stays far from zero comes from transitions between bands, and the main plasmon can lie above the range shown. Local fields, which are left out, move such peaks, and transitions above 30 eV count here only by their static part.

A free-standing film of thickness d passes the share |(1 − r²) e^(iδ) / (1 − r² e^(2iδ))|² of the light, with r = (√ε − 1)/(√ε + 1) and δ = 2π √ε d/λ. The table gives it in %, for the mean permittivity.

| Wavelength (nm) | 50 nm | 200 nm | 1000 nm |
| --- | --- | --- | --- |
| 193 | 1.6 | 0.0 | 0.0 |
| 248 | 54.8 | 12.8 | 0.0 |
| 355 | 62.5 | 65.7 | 78.1 |
| 405 | 62.7 | 99.9 | 98.5 |
| 486 | 66.3 | 68.7 | 85.7 |
| 589 | 71.8 | 71.9 | 70.9 |
| 656 | 75.1 | 86.2 | 98.2 |
| 1064 | 87.6 | 77.7 | 69.8 |
| 1550 | 93.5 | 67.4 | 67.7 |
| 2500 | 97.4 | 75.7 | 67.8 |

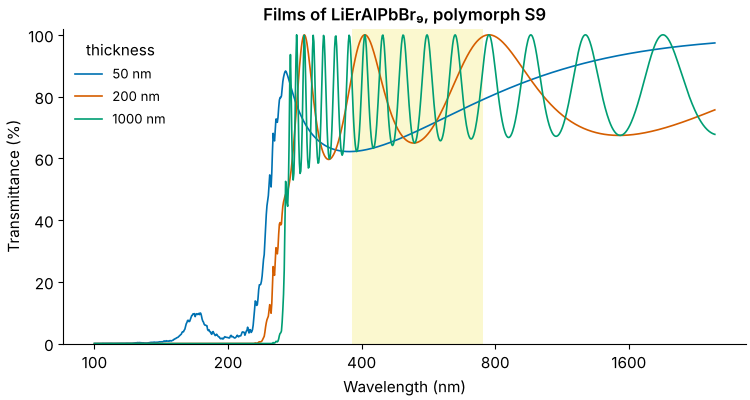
The transmittance of free-standing films of fine grains, with their interference fringes, moved up by 0.57 eV to HSE06's gap. Yellow marks the visible range.

#### Refractive index

Under the gap the principal indices are the roots of the tensor's eigenvalues, and the birefringence is the greatest less the least. The lattice's part, which lowers the index in the infrared, is left out.

| Wavelength (nm) | Least | Middle | Greatest | Mean | Birefringence |
| --- | --- | --- | --- | --- | --- |
| 355 | 2.074 | 2.083 | 2.111 | 2.089 | 0.038 |
| 405 | 2.022 | 2.030 | 2.054 | 2.035 | 0.031 |
| 486 | 1.978 | 1.984 | 2.005 | 1.989 | 0.027 |
| 589 | 1.950 | 1.955 | 1.974 | 1.960 | 0.024 |
| 656 | 1.939 | 1.944 | 1.962 | 1.948 | 0.023 |
| 1064 | 1.913 | 1.917 | 1.933 | 1.921 | 0.021 |
| 1550 | 1.905 | 1.909 | 1.925 | 1.913 | 0.020 |
| 2500 | 1.900 | 1.905 | 1.920 | 1.908 | 0.020 |
| 5000 | 1.898 | 1.903 | 1.918 | 1.906 | 0.020 |

The Abbe number is (n₅₈₉ − 1)/(n₄₈₆ − n₆₅₆) = 0.9596/0.04070 = 24. Infrared phonons and excitons, which are missing, would both lower it.

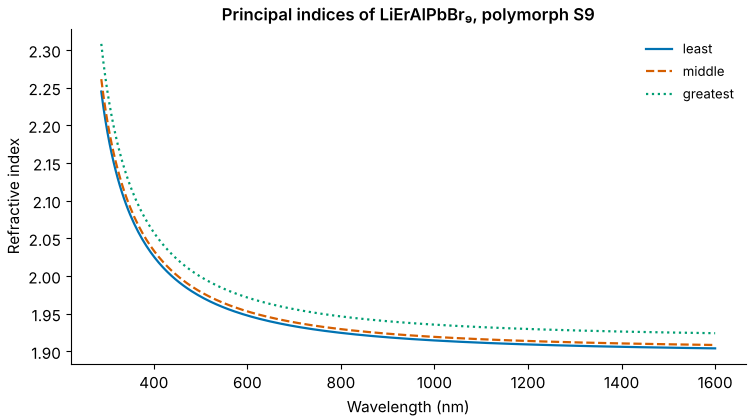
The three principal refractive indices where the crystal doesn't absorb by direct transitions, moved up by 0.57 eV to HSE06's gap. The lattice's part is left out.

Up to 3.31 eV the mean permittivity fits Sellmeier's form n² = 1.9234 + 1.7079 λ²/(λ² − 0.03777), with λ in µm, and misses by 2.7e-04 as a root mean square. From it come the group index, n − λ dn/dλ, and the dispersion of the group velocity, λ³/(2πc²) d²n/dλ². The lattice's part, which turns the dispersion negative in the infrared, is left out.

| Wavelength (nm) | Index | Group index | Dispersion (fs²/mm) |
| --- | --- | --- | --- |
| 405 | 2.035 | 2.361 | 944 |
| 486 | 1.989 | 2.184 | 613 |
| 589 | 1.960 | 2.079 | 427 |
| 656 | 1.948 | 2.041 | 358 |
| 1064 | 1.921 | 1.953 | 187 |
| 1550 | 1.913 | 1.927 | 122 |
| 2500 | 1.908 | 1.914 | 73 |

#### Excitons

The band structure's run gave the edges' curvatures along x, y and z, as inverse masses in units of the free electron's: 0.273, 0.021, 0.409 for holes and 1.491, 0.840, 0.672 for electrons. Their means are 0.234 and 1.001, so the reduced mass is μ = 1/(0.234 + 1.001) = 0.809. With the electronic permittivity ε = 3.63, the hydrogen model binds an exciton by 13.606 eV × μ/ε² = 835 meV, at a radius of 0.529 Å × ε/μ = 2.4 Å. That radius is under 8 Å, the least at which the model is trusted here, so the number only says that the exciton is tightly bound.

#### Error bars

Each value was found again from the coarser mesh's spectrum, and with the gap raised by its own error bar. Its error bar is the root of the sum of the two changes' squares. That covers the sampling of the Brillouin zone alone, and not along a₂ and a₃, where both meshes have the same count. The last column has each value with r²SCAN+rVV10's own gap, and so shows how much it hangs on the functional. Neither covers excitons, local fields or the lattice's motion.

|  | Finer mesh | Coarser mesh | Gap raised by its error bar | ± | With no shift |
| --- | --- | --- | --- | --- | --- |
| Mean electronic permittivity after the shift | 3.631 | 3.623 | 3.630 | 0.008 | 3.827 |
| Least principal permittivity | 3.601 | 3.593 | 3.600 | 0.008 | 3.792 |
| Greatest principal permittivity | 3.675 | 3.665 | 3.675 | 0.010 | 3.878 |
| Mean index at 589 nm | 1.9596 | 1.9573 | 1.9594 | 0.0023 | 2.0269 |
| Birefringence at 589 nm without local fields | 0.0241 | 0.0236 | 0.0241 | 0.0005 | 0.0286 |
| Abbe number | 23.6 | 23.6 | 23.6 | 0.0 | 18.6 |
| Energy at which absorption first reaches 1 per µm (eV) | 4.630 | 4.629 | 4.632 | 0.002 | 4.063 |
| Absorption 0.5 eV above the least direct gap (1/µm) | 5.43 | 5.72 | 5.42 | 0.29 | 4.70 |
| Absorption 1 eV above the least direct gap (1/µm) | 33.27 | 36.32 | 33.21 | 3.05 | 29.32 |
| Reflectance at 589 nm (%) | 10.51 | 10.48 | 10.51 | 0.03 | 11.51 |

The error bar of HSE06's gaps is the 0.0025 eV between its two meshes, and covers the mesh alone.

#### Limits

The shift rests on HSE06. Another hybrid can give another gap, which the error bars don't cover.

The exciton's radius is too small for the hydrogen model, so its binding is only a rough size.

Local fields differ between the axes, so they can change the birefringence by far more than its error bar here. A self-consistent response to a field includes them, and this spectrum doesn't.



Further known sources of error: the limited number of empty bands.

## Carrier masses of LiErAlPbBr9 (S9)

The bands are VASP's, in r²SCAN, with a Hubbard U where the polymorph has one.

The values are those of state S9, which stands for the polymorph.

### The bands

The cell, in Å, is the one relaxed in r²SCAN+rVV10, with 52 atoms. Tensors below are in its Cartesian frame, directions in square brackets are the nearest short multiples of its vectors, within 8°, and k-points are fractions of its reciprocal vectors.

```
   11.0510    -0.0037    -0.0169
   -1.6506    12.5517     0.0246
   -2.9993    -3.2548    11.8969
```

The density was found in r²SCAN without spin–orbit coupling, in VASP, with plane waves to 500 eV on a 3×2×3 mesh. rVV10, which serves the forces, is left out.

VASP printed these iterations, with the energy, its change and the residuals:

```
       N       E                     dE             d eps       ncg     rms          rms(c)
DAV:   1    -0.962350946831E+03   -0.96235E+03   -0.83595E+00  7260   0.114E+01    0.403E+00
DAV:   2    -0.962331942375E+03    0.19004E-01   -0.61621E-01  9465   0.391E+00    0.280E+00
DAV:   3    -0.962326127581E+03    0.58148E-02   -0.17324E-01  8145   0.124E+00    0.880E-01
DAV:   4    -0.962326209490E+03   -0.81909E-04   -0.27640E-02  9045   0.514E-01    0.494E-01
DAV:   5    -0.962326129086E+03    0.80404E-04   -0.38191E-03  8925   0.186E-01    0.158E-01
DAV:   6    -0.962326084124E+03    0.44962E-04   -0.51979E-04  5805   0.999E-02    0.123E-01
DAV:   7    -0.962326175320E+03   -0.91196E-04   -0.48499E-04  5160   0.905E-02    0.505E-02
DAV:   8    -0.962326132038E+03    0.43282E-04   -0.76156E-05  3645   0.723E-02    0.194E-02
DAV:   9    -0.962326135004E+03   -0.29656E-05   -0.41971E-05  3345   0.530E-02
   1 F= -.96232614E+03 E0= -.96232614E+03  d E =-.171138E-47
```

Transport needs the bands' slopes within a few kT of each edge, which a uniform mesh smooths over where a valley is narrow. So the levels were found on a 4×4×4 mesh, and its spacing was then halved, up to three times, wherever a band bends sharply near an edge. That gave 91 distinct k-points, 36 of them on the uniform mesh. 42 valence and 16 conduction bands come within 1.2 eV of the edges, and BoltzTraP2 fitted each by a Fourier series that reaches 89 Å in real space. The density, the levels and the fit took 4368 s on 60 CPUs (Intel Xeon).

These are the levels in eV that VASP returned at those k-points, beginning with the nearest to either edge. V1 is the highest valence level and C1 the lowest conduction level.

| k | V3 | V2 | V1 | C1 | C2 | C3 |
| --- | --- | --- | --- | --- | --- | --- |
| (0, 0.5, 0.5) | −0.8091 | −0.7166 | −0.6120 | 3.2538 | 3.5051 | 3.6156 |
| (0.125, 0.25, 0.5) | −0.8198 | −0.7381 | −0.6121 | 3.3284 | 3.5068 | 3.6326 |
| (0, 0.375, 0.5) | −0.8128 | −0.7225 | −0.6125 | 3.2702 | 3.5018 | 3.6198 |
| (0.125, 0.125, 0.5) | −0.8231 | −0.7552 | −0.6125 | 3.3783 | 3.4900 | 3.6575 |
| (0.25, 0, 0.5) | −0.8112 | −0.7681 | −0.6130 | 3.4486 | 3.4966 | 3.6828 |
| (0.125, 0.25, −0.375) | −0.7980 | −0.7331 | −0.6136 | 3.3103 | 3.5134 | 3.6132 |
| (0.125, 0.375, 0.5) | −0.8133 | −0.7251 | −0.6139 | 3.2922 | 3.5103 | 3.6178 |
| (0, 0.25, 0.5) | −0.8210 | −0.7380 | −0.6140 | 3.3145 | 3.4905 | 3.6333 |
| (0.125, 0, 0.5) | −0.8195 | −0.7671 | −0.6145 | 3.4229 | 3.4583 | 3.6852 |
| (0, 0.25, −0.375) | −0.8038 | −0.7300 | −0.6154 | 3.2876 | 3.5024 | 3.6209 |
| (0, 0.125, 0.5) | −0.8245 | −0.7570 | −0.6157 | 3.3724 | 3.4675 | 3.6568 |
| (0, 0.375, −0.375) | −0.8043 | −0.7188 | −0.6160 | 3.2608 | 3.5040 | 3.6163 |
| (0.25, 0.25, 0.5) | −0.8142 | −0.7447 | −0.6164 | 3.3862 | 3.5159 | 3.6256 |
| (0.125, 0.5, 0.5) | −0.8114 | −0.7211 | −0.6164 | 3.2827 | 3.5050 | 3.6124 |
| (0, 0, 0.5) | −0.8227 | −0.7669 | −0.6165 | 3.4210 | 3.4342 | 3.6848 |
| (0.125, −0.125, 0.5) | −0.8192 | −0.7615 | −0.6169 | 3.4028 | 3.4616 | 3.6568 |
| (0, 0.125, −0.375) | −0.8073 | −0.7486 | −0.6172 | 3.3355 | 3.4896 | 3.6357 |
| (0.125, 0.375, −0.375) | −0.8000 | −0.7240 | −0.6174 | 3.2917 | 3.5070 | 3.6079 |
| (0.5, 0, 0.5) | −0.7949 | −0.7701 | −0.6175 | 3.4883 | 3.5529 | 3.6848 |
| (0.125, −0.375, 0.5) | −0.8151 | −0.7282 | −0.6181 | 3.3035 | 3.4948 | 3.6164 |
| (0.125, −0.25, 0.5) | −0.8196 | −0.7440 | −0.6183 | 3.3483 | 3.4811 | 3.6314 |
| (0, 0.5, 0.375) | −0.8112 | −0.7188 | −0.6185 | 3.2645 | 3.4982 | 3.6213 |
| (0.25, −0.25, 0.5) | −0.8118 | −0.7488 | −0.6204 | 3.4074 | 3.4955 | 3.6309 |
| (0, 0, 0.375) | −0.8133 | −0.7641 | −0.6204 | 3.3887 | 3.4604 | 3.6594 |
| (0, 0.375, 0.375) | −0.8236 | −0.7294 | −0.6213 | 3.2984 | 3.4856 | 3.6351 |
| (0.125, 0.5, −0.375) | −0.8095 | −0.7243 | −0.6214 | 3.3014 | 3.4941 | 3.6133 |
| (0, 0.125, 0.375) | −0.8258 | −0.7618 | −0.6228 | 3.4111 | 3.4347 | 3.6860 |
| (0.125, 0.125, −0.25) | −0.7900 | −0.7439 | −0.6229 | 3.3324 | 3.5136 | 3.6117 |
| (0, 0.25, 0.375) | −0.8339 | −0.7462 | −0.6230 | 3.3529 | 3.4652 | 3.6577 |
| (0.125, 0.25, 0.375) | −0.8369 | −0.7454 | −0.6230 | 3.3586 | 3.4868 | 3.6632 |
| (0.125, 0.375, 0.375) | −0.8321 | −0.7291 | −0.6231 | 3.3109 | 3.5010 | 3.6395 |
| (0.125, −0.375, −0.375) | −0.8217 | −0.7340 | −0.6232 | 3.3376 | 3.4775 | 3.6290 |
| (0.125, 0.125, 0.375) | −0.8268 | −0.7618 | −0.6235 | 3.4107 | 3.4599 | 3.6875 |
| (0.5, 0.25, 0.5) | −0.7991 | −0.7508 | −0.6236 | 3.4810 | 3.5375 | 3.6147 |
| (0.125, 0.5, 0.375) | −0.8225 | −0.7195 | −0.6236 | 3.2838 | 3.5047 | 3.6241 |
| (0.125, −0.375, 0.375) | −0.8157 | −0.7208 | −0.6238 | 3.2857 | 3.5017 | 3.6175 |
| (0.125, −0.25, 0.375) | −0.8119 | −0.7336 | −0.6239 | 3.3157 | 3.4945 | 3.6210 |
| (0.125, 0, 0.375) | −0.8140 | −0.7674 | −0.6240 | 3.4147 | 3.4562 | 3.6588 |
| (0.125, −0.125, 0.375) | −0.8103 | −0.7534 | −0.6241 | 3.3639 | 3.4812 | 3.6351 |
| (0.25, 0.5, 0.5) | −0.8132 | −0.7285 | −0.6245 | 3.3545 | 3.5089 | 3.6054 |
| (0.25, 0, −0.25) | −0.7898 | −0.7601 | −0.6252 | 3.4115 | 3.5304 | 3.6092 |
| (0, 0.125, −0.25) | −0.7934 | −0.7435 | −0.6258 | 3.3114 | 3.4997 | 3.6236 |
| (0, 0.25, −0.25) | −0.7977 | −0.7274 | −0.6260 | 3.2813 | 3.5012 | 3.6182 |
| (0.125, 0.25, −0.25) | −0.7962 | −0.7294 | −0.6265 | 3.3114 | 3.5070 | 3.6050 |
| (0, 0, 0.25) | −0.7960 | −0.7611 | −0.6293 | 3.3531 | 3.4821 | 3.6380 |
| (0, 0.375, −0.25) | −0.8061 | −0.7208 | −0.6297 | 3.2741 | 3.4920 | 3.6234 |
| (0.5, 0.5, 0.5) | −0.8078 | −0.7326 | −0.6305 | 3.4684 | 3.5221 | 3.5899 |
| (0.25, −0.25, −0.25) | −0.8160 | −0.7505 | −0.6311 | 3.4506 | 3.4830 | 3.6681 |
| (0.125, 0.375, −0.25) | −0.8086 | −0.7225 | −0.6321 | 3.3115 | 3.4909 | 3.6113 |
| (0.25, 0.25, −0.25) | −0.8008 | −0.7306 | −0.6336 | 3.3782 | 3.5177 | 3.5880 |
| (0, 0.5, 0.25) | −0.8177 | −0.7243 | −0.6345 | 3.2945 | 3.4756 | 3.6389 |
| (0.125, −0.25, 0.25) | −0.8060 | −0.7286 | −0.6348 | 3.3026 | 3.4997 | 3.6199 |
| (0, 0.125, −0.125) | −0.7910 | −0.7458 | −0.6361 | 3.3071 | 3.4987 | 3.6194 |
| (0.125, 0.5, −0.25) | −0.8225 | −0.7254 | −0.6361 | 3.3356 | 3.4699 | 3.6297 |
| (0.125, −0.375, 0.25) | −0.8141 | −0.7214 | −0.6365 | 3.2903 | 3.4983 | 3.6280 |
| (0.5, 0, 0.25) | −0.7883 | −0.7615 | −0.6371 | 3.4715 | 3.5636 | 3.6138 |
| (0, 0.25, 0.25) | −0.8291 | −0.7501 | −0.6376 | 3.3929 | 3.4273 | 3.6867 |
| (0, 0.375, 0.25) | −0.8286 | −0.7356 | −0.6377 | 3.3379 | 3.4539 | 3.6623 |
| (0.125, 0.5, 0.25) | −0.8216 | −0.7248 | −0.6387 | 3.3047 | 3.4913 | 3.6454 |
| (0.25, 0.5, −0.25) | −0.8242 | −0.7260 | −0.6397 | 3.4056 | 3.4843 | 3.6235 |
| (0, 0.25, −0.125) | −0.8041 | −0.7327 | −0.6397 | 3.2983 | 3.4872 | 3.6243 |
| (0, 0, 0) | −0.7786 | −0.7661 | −0.6401 | 3.3194 | 3.4979 | 3.6192 |
| (0.125, 0.375, 0.25) | −0.8266 | −0.7359 | −0.6401 | 3.3424 | 3.4772 | 3.6704 |
| (0.25, 0, 0.25) | −0.7935 | −0.7642 | −0.6410 | 3.4234 | 3.4987 | 3.6267 |
| (0.5, 0.25, 0.25) | −0.8157 | −0.7527 | −0.6421 | 3.4956 | 3.5334 | 3.6896 |
| (0.25, 0.25, 0.25) | −0.8204 | −0.7519 | −0.6425 | 3.4325 | 3.4812 | 3.6951 |
| (0.125, −0.125, 0.125) | −0.7923 | −0.7484 | −0.6425 | 3.3274 | 3.5007 | 3.6152 |
| (0.125, −0.25, 0.125) | −0.8035 | −0.7353 | −0.6440 | 3.3126 | 3.4959 | 3.6253 |
| (0.25, −0.25, 0.25) | −0.8079 | −0.7309 | −0.6457 | 3.3614 | 3.5103 | 3.6115 |
| (0, 0.375, −0.125) | −0.8156 | −0.7280 | −0.6460 | 3.3083 | 3.4649 | 3.6405 |
| (0.5, 0.25, −0.25) | −0.7993 | −0.7297 | −0.6468 | 3.4577 | 3.5486 | 3.5832 |
| (0.25, 0.5, 0.25) | −0.8279 | −0.7289 | −0.6478 | 3.3619 | 3.5057 | 3.6441 |
| (0.125, −0.375, 0.125) | −0.8115 | −0.7311 | −0.6484 | 3.3166 | 3.4824 | 3.6447 |
| (0.125, −0.375, −0.125) | −0.8251 | −0.7392 | −0.6489 | 3.4036 | 3.4207 | 3.6821 |
| (0, 0.25, 0) | −0.8135 | −0.7428 | −0.6490 | 3.3343 | 3.4623 | 3.6393 |
| (0.25, 0, 0) | −0.7829 | −0.7641 | −0.6495 | 3.3971 | 3.5226 | 3.5864 |
| (0, 0.5, 0.125) | −0.8229 | −0.7308 | −0.6511 | 3.3379 | 3.4374 | 3.6653 |
| (0.5, 0.5, 0.25) | −0.8229 | −0.7301 | −0.6513 | 3.4781 | 3.5248 | 3.6254 |
| (0.125, 0.5, −0.125) | −0.8292 | −0.7291 | −0.6516 | 3.3779 | 3.4330 | 3.6589 |
| (0.25, −0.25, 0) | −0.8039 | −0.7476 | −0.6519 | 3.3904 | 3.5100 | 3.6217 |
| (0, 0.375, 0.125) | −0.8254 | −0.7389 | −0.6520 | 3.3809 | 3.4095 | 3.6868 |
| (0.125, 0.5, 0.125) | −0.8171 | −0.7331 | −0.6529 | 3.3409 | 3.4633 | 3.6715 |
| (0.5, 0, 0) | −0.7776 | −0.7614 | −0.6544 | 3.4653 | 3.5621 | 3.5803 |
| (0, 0.375, 0) | −0.8214 | −0.7364 | −0.6553 | 3.3559 | 3.4267 | 3.6647 |
| (0, 0.5, 0) | −0.8225 | −0.7344 | −0.6579 | 3.3813 | 3.3957 | 3.6869 |
| (0.125, 0.5, 0) | −0.8216 | −0.7344 | −0.6583 | 3.3850 | 3.4250 | 3.6880 |
| (0.125, 0.375, 0) | −0.8252 | −0.7329 | −0.6588 | 3.3921 | 3.4248 | 3.6585 |
| (0.25, 0.25, 0) | −0.8182 | −0.7354 | −0.6594 | 3.4248 | 3.4846 | 3.6174 |
| (0.25, 0.5, 0) | −0.8193 | −0.7353 | −0.6610 | 3.4205 | 3.4703 | 3.6908 |
| (0.5, 0.25, 0) | −0.8073 | −0.7407 | −0.6617 | 3.4740 | 3.5472 | 3.6151 |
| (0.5, 0.5, 0) | −0.8219 | −0.7379 | −0.6679 | 3.4864 | 3.5248 | 3.6964 |

BoltzTraP2 returned −0.6107 eV for the valence band's top and 3.2538 eV for the conduction band's bottom. Their difference is a gap of 3.865 eV, against 3.834 eV in the run that relaxed the cell, which had rVV10 and other settings. The gap is left as it is, with no hybrid's correction.

A series can swing between its points, so 32 further k-points beside the edges were calculated and kept out of the fit:

| k | V1 calculated | V1 fitted | C1 calculated | C1 fitted |
| --- | --- | --- | --- | --- |
| (−0.007, 0.011, 0.018) | −0.6400 | −0.6401 | 3.3199 | 3.3200 |
| (0.039, −0.028, 0.013) | −0.6404 | −0.6405 | 3.3210 | 3.3211 |
| (0.024, 0.071, −0.048) | −0.6397 | −0.6397 | 3.3178 | 3.3177 |
| (0.102, −0.057, −0.088) | −0.6381 | −0.6381 | 3.3417 | 3.3445 |
| (−0.007, 0.011, −0.482) | −0.6166 | −0.6166 | 3.4168 | 3.4189 |
| (0.039, −0.028, −0.487) | −0.6164 | −0.6164 | 3.4214 | 3.4200 |
| (0.024, 0.071, 0.452) | −0.6176 | −0.6175 | 3.4088 | 3.4117 |
| (0.102, −0.057, 0.412) | −0.6206 | −0.6205 | 3.3969 | 3.3994 |
| (−0.007, 0.261, −0.482) | −0.6137 | −0.6137 | 3.3059 | 3.3064 |
| (0.039, 0.222, −0.487) | −0.6127 | −0.6127 | 3.3219 | 3.3214 |
| (0.024, 0.321, 0.452) | −0.6149 | −0.6149 | 3.2968 | 3.2968 |
| (0.102, 0.193, 0.412) | −0.6190 | −0.6190 | 3.3687 | 3.3692 |
| (−0.007, 0.261, −0.232) | −0.6284 | −0.6284 | 3.2807 | 3.2807 |
| (0.039, 0.222, −0.237) | −0.6259 | −0.6259 | 3.2903 | 3.2903 |
| (0.024, 0.321, −0.298) | −0.6217 | −0.6217 | 3.2714 | 3.2711 |
| (0.102, 0.193, −0.338) | −0.6150 | −0.6151 | 3.3145 | 3.3145 |
| (−0.007, −0.489, 0.268) | −0.6316 | −0.6315 | 3.2876 | 3.2881 |
| (0.039, 0.472, 0.263) | −0.6341 | −0.6340 | 3.2957 | 3.2954 |
| (0.024, −0.429, 0.202) | −0.6388 | −0.6388 | 3.2907 | 3.2904 |
| (0.102, 0.443, 0.162) | −0.6500 | −0.6499 | 3.3414 | 3.3416 |
| (−0.007, −0.489, −0.482) | −0.6122 | −0.6122 | 3.2544 | 3.2544 |
| (0.039, 0.472, −0.487) | −0.6123 | −0.6123 | 3.2571 | 3.2571 |
| (0.024, −0.429, 0.452) | −0.6131 | −0.6130 | 3.2574 | 3.2573 |
| (0.102, 0.443, 0.412) | −0.6186 | −0.6186 | 3.2804 | 3.2803 |
| (0.243, 0.011, −0.482) | −0.6122 | −0.6121 | 3.4428 | 3.4436 |
| (0.289, −0.028, −0.487) | −0.6134 | −0.6134 | 3.4601 | 3.4604 |
| (0.274, 0.071, 0.452) | −0.6157 | −0.6159 | 3.4512 | 3.4487 |
| (0.352, −0.057, 0.412) | −0.6210 | −0.6217 | 3.4631 | 3.4682 |
| (0.243, 0.261, −0.482) | −0.6161 | −0.6160 | 3.3768 | 3.3771 |
| (0.289, 0.222, −0.487) | −0.6170 | −0.6170 | 3.4138 | 3.4117 |
| (0.274, 0.321, 0.452) | −0.6226 | −0.6225 | 3.3891 | 3.3893 |
| (0.352, 0.193, 0.412) | −0.6234 | −0.6234 | 3.4661 | 3.4588 |

Over all the bands, weighted by how near each level is to its edge, the root mean square miss is 1.1 meV. The series overshoots the calculated edges by 1 meV at most.

### Valleys and band edges

A valley is a minimum of a band's distance from the gap. Minima with a barrier of under 15 meV between them count as one valley, which is placed at a point of symmetry if it holds one, and its depth is that of its lowest point. These lie within 0.3 eV of their edge. Copies are those that symmetry makes, less any that are joined in that way, and more copies or bands hold more carriers at the same energy.

| Carriers | k | Depth (eV) | Copies | Bands |
| --- | --- | --- | --- | --- |
| holes | (0, 0.5, 0.5) | 0.000 | 1 | 1 |
| holes | (0, 0.5, 0.5) | 0.106 | 1 | 1 |
| holes | (0.5, 0, 0) | 0.167 | 1 | 1 |
| holes | (0.5, 0, 0) | 0.274 | 1 | 1 |
| electrons | (0, 0.5, 0.5) | 0.000 | 1 | 1 |
| electrons | (0, 0.5, 0) | 0.142 | 1 | 1 |

The highest valence band is 0.06 eV wide among the calculated points, and the lowest conduction band 0.24 eV.

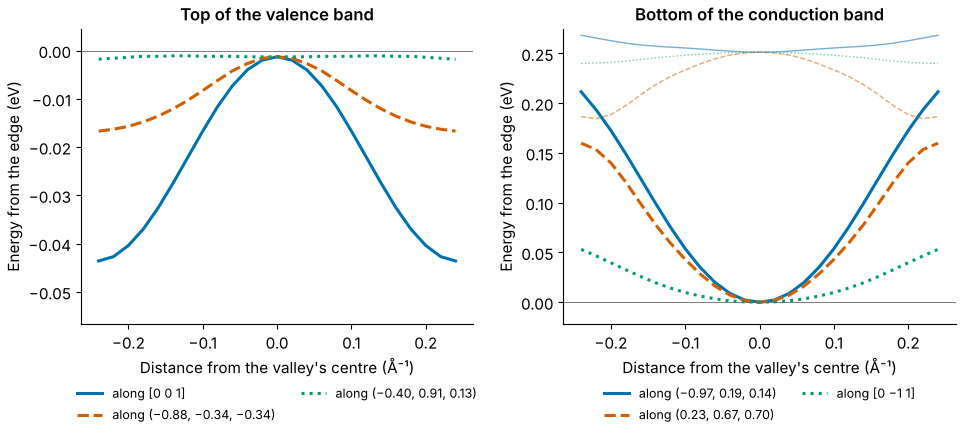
The interpolated bands of LiErAlPbBr9 (S9) near each edge, in r²SCAN, along the three principal axes of that side's conductivity. Thick lines are the band at the edge, and thin ones any of the next three that come into view. The two panels have their own scales.

The band at the holes' edge, in eV from that edge, through k = (0, 0.5, 0.5):

| Distance (Å⁻¹) | Along [0 0 1] | Along (−0.88, −0.34, −0.34) | Along (−0.40, 0.91, 0.13) |
| --- | --- | --- | --- |
| −0.24 | −0.0436 | −0.0167 | −0.0018 |
| −0.22 | −0.0427 | −0.0163 | −0.0016 |
| −0.20 | −0.0404 | −0.0157 | −0.0014 |
| −0.18 | −0.0370 | −0.0148 | −0.0012 |
| −0.16 | −0.0326 | −0.0136 | −0.0012 |
| −0.14 | −0.0275 | −0.0121 | −0.0011 |
| −0.12 | −0.0221 | −0.0103 | −0.0011 |
| −0.10 | −0.0167 | −0.0083 | −0.0012 |
| −0.08 | −0.0116 | −0.0062 | −0.0012 |
| −0.06 | −0.0073 | −0.0042 | −0.0012 |
| −0.04 | −0.0040 | −0.0027 | −0.0013 |
| −0.02 | −0.0020 | −0.0016 | −0.0013 |
| 0.00 | −0.0013 | −0.0013 | −0.0013 |
| 0.02 | −0.0020 | −0.0016 | −0.0013 |
| 0.04 | −0.0040 | −0.0027 | −0.0013 |
| 0.06 | −0.0073 | −0.0042 | −0.0012 |
| 0.08 | −0.0116 | −0.0062 | −0.0012 |
| 0.10 | −0.0167 | −0.0083 | −0.0012 |
| 0.12 | −0.0221 | −0.0103 | −0.0011 |
| 0.14 | −0.0275 | −0.0121 | −0.0011 |
| 0.16 | −0.0326 | −0.0136 | −0.0012 |
| 0.18 | −0.0370 | −0.0148 | −0.0012 |
| 0.20 | −0.0404 | −0.0157 | −0.0014 |
| 0.22 | −0.0427 | −0.0163 | −0.0016 |
| 0.24 | −0.0436 | −0.0167 | −0.0018 |

Its rise is its mean move away from the gap at ±0.04 Å⁻¹, and a parabola has m/mₑ = 3.81 eV Å² × k² over that rise. These masses are the fitted series' at this one point, and the next section's average over all the warm carriers.

| Along | Rise (meV) | Mass (mₑ) |
| --- | --- | --- |
| [0 0 1] | 2.70 | 2.3 |
| (−0.88, −0.34, −0.34) | 1.40 | 4.4 |
| (−0.40, 0.91, 0.13) | 0.00 | flat |

The band at the electrons' edge, in eV from that edge, through k = (0, 0.5, 0.5):

| Distance (Å⁻¹) | Along (−0.97, 0.19, 0.14) | Along (0.23, 0.67, 0.70) | Along [0 −1 1] |
| --- | --- | --- | --- |
| −0.24 | 0.2115 | 0.1598 | 0.0531 |
| −0.22 | 0.1936 | 0.1535 | 0.0466 |
| −0.20 | 0.1726 | 0.1400 | 0.0397 |
| −0.18 | 0.1492 | 0.1208 | 0.0327 |
| −0.16 | 0.1244 | 0.0991 | 0.0259 |
| −0.14 | 0.0995 | 0.0781 | 0.0196 |
| −0.12 | 0.0756 | 0.0595 | 0.0142 |
| −0.10 | 0.0538 | 0.0430 | 0.0098 |
| −0.08 | 0.0351 | 0.0285 | 0.0062 |
| −0.06 | 0.0200 | 0.0163 | 0.0034 |
| −0.04 | 0.0089 | 0.0072 | 0.0014 |
| −0.02 | 0.0022 | 0.0017 | 0.0003 |
| 0.00 | 0.0000 | 0.0000 | 0.0000 |
| 0.02 | 0.0022 | 0.0017 | 0.0003 |
| 0.04 | 0.0089 | 0.0072 | 0.0014 |
| 0.06 | 0.0200 | 0.0163 | 0.0034 |
| 0.08 | 0.0351 | 0.0285 | 0.0062 |
| 0.10 | 0.0538 | 0.0430 | 0.0098 |
| 0.12 | 0.0756 | 0.0595 | 0.0142 |
| 0.14 | 0.0995 | 0.0781 | 0.0196 |
| 0.16 | 0.1244 | 0.0991 | 0.0259 |
| 0.18 | 0.1492 | 0.1208 | 0.0327 |
| 0.20 | 0.1726 | 0.1400 | 0.0397 |
| 0.22 | 0.1936 | 0.1535 | 0.0466 |
| 0.24 | 0.2115 | 0.1598 | 0.0531 |

Its rises and masses are found in the same way.

| Along | Rise (meV) | Mass (mₑ) |
| --- | --- | --- |
| (−0.97, 0.19, 0.14) | 8.90 | 0.68 |
| (0.23, 0.67, 0.70) | 7.20 | 0.85 |
| [0 −1 1] | 1.40 | 4.4 |

### Effective masses

The mass that counts for conduction averages over every valley and band that the carriers occupy. With one time τ between collisions, σ = ne²τ/m, so the calculated σ/τ and n give the tensor 1/m without any knowledge of τ.

For holes at 300 K, BoltzTraP2 returned these densities and conductivities, with σ/τ in 10¹⁶ S/(m s):

| Fermi level into the band (eV) | Holes per cm³ | xx | xy | xz | yy | yz | zz |
| --- | --- | --- | --- | --- | --- | --- | --- |
| −0.280 | 1.01×10¹⁶ | 0.0008 | 0.0003 | −0.0008 | 0.0007 | −0.0008 | 0.0035 |
| −0.260 | 2.18×10¹⁶ | 0.0016 | 0.0006 | −0.0018 | 0.0014 | −0.0018 | 0.0075 |
| −0.240 | 4.73×10¹⁶ | 0.0036 | 0.0013 | −0.0038 | 0.0031 | −0.0038 | 0.0163 |
| −0.220 | 1.02×10¹⁷ | 0.0077 | 0.0028 | −0.0083 | 0.0067 | −0.0083 | 0.0354 |
| −0.200 | 2.22×10¹⁷ | 0.0168 | 0.0060 | −0.0181 | 0.0145 | −0.0179 | 0.0767 |
| −0.180 | 4.81×10¹⁷ | 0.0363 | 0.0130 | −0.0391 | 0.0314 | −0.0388 | 0.1663 |
| −0.160 | 1.04×10¹⁸ | 0.0786 | 0.0281 | −0.0847 | 0.0680 | −0.0841 | 0.3600 |
| −0.140 | 2.26×10¹⁸ | 0.1699 | 0.0608 | −0.1833 | 0.1472 | −0.1818 | 0.7787 |
| −0.120 | 4.88×10¹⁸ | 0.3665 | 0.1311 | −0.3952 | 0.3177 | −0.3923 | 1.6799 |
| −0.100 | 1.05×10¹⁹ | 0.7856 | 0.2805 | −0.8475 | 0.6824 | −0.8418 | 3.6044 |
| −0.080 | 2.25×10¹⁹ | 1.6629 | 0.5918 | −1.7949 | 1.4502 | −1.7856 | 7.6435 |
| −0.060 | 4.75×10¹⁹ | 3.4285 | 1.2116 | −3.7041 | 3.0158 | −3.6971 | 15.8177 |
| −0.040 | 9.75×10¹⁹ | 6.7064 | 2.3347 | −7.2560 | 6.0063 | −7.2902 | 31.1629 |

Between those rows, the 1.0×10¹⁷ holes per cm³ of a net doping of 10¹⁷ have this σ/τ, in the same unit:

```
    0.007545     0.002702    -0.008137
    0.002702     0.006531    -0.008072
   -0.008137    -0.008072     0.034568
```

Dividing by ne²/mₑ = 0.2818, also in that unit, gives 1/m in 1/mₑ:

```
    0.02678     0.00959    -0.02888
    0.00959     0.02318    -0.02864
   -0.02888    -0.02864     0.12267
```

Its principal masses are 7.2 along [0 0 1], over 30 along (0.88, 0.34, 0.34) and over 30 along (−0.40, 0.91, 0.13). The conductivity mass of grains side by side is their harmonic mean, 17.4 mₑ. The Fermi level lies 0.221 eV from the edge, inside the gap, where one parabolic band of free electrons would hold 4.93×10¹⁵ per cm³. The density-of-states mass is therefore (1.00×10¹⁷/4.93×10¹⁵)^(2/3) = 7.43 mₑ.

With four different tenths of the k-points left out of the fit, though never the two at the edges, the conductivity mass is 17.37, 17.40, 17.43 and 17.48. Its largest change, 0.11 mₑ, is taken as the error from the sampling.

For electrons at 300 K, BoltzTraP2 returned these densities and conductivities, with σ/τ in 10¹⁶ S/(m s):

| Fermi level into the band (eV) | Electrons per cm³ | xx | xy | xz | yy | yz | zz |
| --- | --- | --- | --- | --- | --- | --- | --- |
| −0.210 | 1.30×10¹⁶ | 0.0430 | −0.0028 | −0.0007 | 0.0198 | 0.0133 | 0.0201 |
| −0.190 | 2.81×10¹⁶ | 0.0931 | −0.0061 | −0.0014 | 0.0429 | 0.0289 | 0.0435 |
| −0.170 | 6.09×10¹⁶ | 0.2018 | −0.0132 | −0.0031 | 0.0929 | 0.0626 | 0.0942 |
| −0.150 | 1.32×10¹⁷ | 0.4372 | −0.0287 | −0.0068 | 0.2012 | 0.1356 | 0.2041 |
| −0.130 | 2.86×10¹⁷ | 0.9465 | −0.0621 | −0.0146 | 0.4356 | 0.2936 | 0.4418 |
| −0.110 | 6.18×10¹⁷ | 2.0460 | −0.1342 | −0.0318 | 0.9412 | 0.6347 | 0.9550 |
| −0.090 | 1.33×10¹⁸ | 4.4085 | −0.2890 | −0.0689 | 2.0264 | 1.3676 | 2.0576 |
| −0.070 | 2.85×10¹⁸ | 9.4349 | −0.6180 | −0.1496 | 4.3298 | 2.9266 | 4.4033 |
| −0.050 | 6.05×10¹⁸ | 19.9145 | −1.3022 | −0.3252 | 9.1077 | 6.1768 | 9.2930 |
| −0.030 | 1.25×10¹⁹ | 40.9252 | −2.6665 | −0.7071 | 18.5877 | 12.6923 | 19.0919 |
| −0.010 | 2.48×10¹⁹ | 80.2722 | −5.1937 | −1.5272 | 35.9830 | 24.8948 | 37.4225 |
| +0.010 | 4.64×10¹⁹ | 146.8410 | −9.3835 | −3.2182 | 64.3533 | 45.5633 | 68.3553 |
| +0.030 | 8.05×10¹⁹ | 246.2640 | −15.4380 | −6.4272 | 104.2890 | 76.5246 | 114.2580 |

Between those rows, the 1.0×10¹⁷ electrons per cm³ of a net doping of 10¹⁷ have this σ/τ, in the same unit:

```
    0.3314    -0.0217    -0.0051
   -0.0217     0.1526     0.1028
   -0.0051     0.1028     0.1547
```

Dividing by ne²/mₑ = 0.2818, also in that unit, gives 1/m in 1/mₑ:

```
    1.176    -0.077    -0.018
   -0.077     0.541     0.365
   -0.018     0.365     0.549
```

Its principal masses are 0.84 along (0.97, −0.19, −0.14), 1.1 along (0.23, 0.67, 0.70) and 5.6 along [0 1 −1]. The conductivity mass of grains side by side is their harmonic mean, 1.32 mₑ. The Fermi level lies 0.157 eV from the edge, inside the gap, where one parabolic band of free electrons would hold 5.74×10¹⁶ per cm³. The density-of-states mass is therefore (1.00×10¹⁷/5.74×10¹⁶)^(2/3) = 1.45 mₑ.

With four different tenths of the k-points left out of the fit, though never the two at the edges, the conductivity mass is 1.330, 1.323, 1.324 and 1.322. Its largest change, 0.0067 mₑ, is taken as the error from the sampling. BoltzTraP2's four fits and sums, for both carriers, took 13 s on 4 CPUs (Intel Xeon).

Hotter carriers reach further from the edge, where a band is no longer a parabola and other valleys begin:

| Carriers | T (K) | Lightest | Middle | Heaviest | Conductivity mass | Density-of-states mass |
| --- | --- | --- | --- | --- | --- | --- |
| holes | 300 | 7.22 | over 30 | over 30 | 17.4 | 7.43 |
| holes | 600 | 15.4 | over 30 | over 30 | over 30 | 5.39 |
| holes | 900 | 26.4 | over 30 | over 30 | over 30 | 4.64 |
| electrons | 300 | 0.838 | 1.12 | 5.60 | 1.32 | 1.45 |
| electrons | 600 | 1.26 | 1.82 | 11.2 | 2.10 | 1.63 |
| electrons | 900 | 1.96 | 2.92 | 20.0 | 3.32 | 1.77 |

### The undoped crystal

A band holds carriers as N = 2(m kT/2πħ²)^(3/2) levels at its edge would, with m the density-of-states mass above. Heat then excites nᵢ = √(N_c N_v) exp(−E_g/2kT) of each kind. The gap is 3.865 eV, as these bands have it, with no hybrid's correction, which may make nᵢ too high, and is kept at its value for atoms at rest.

| T (K) | N_c (per cm³) | N_v (per cm³) | E_g/2kT | nᵢ (per cm³) | Fermi level above the valence top (eV) |
| --- | --- | --- | --- | --- | --- |
| 300 | 4.37×10¹⁹ | 5.08×10²⁰ | 74.74 | 5.16×10⁻¹³ | 1.964 |
| 600 | 1.48×10²⁰ | 8.87×10²⁰ | 37.37 | 21300 | 1.979 |
| 900 | 3.07×10²⁰ | 1.30×10²¹ | 24.91 | 9.56×10⁹ | 1.988 |

### The Hall effect

With one kind of carrier alone, a Hall measurement gives n/r in place of the carriers' density n. With one time between collisions, the factor r is 1 for a single parabolic band, and departs from it where bands are warped or where light and heavy carriers conduct together. The sums were taken on a mesh of 45×45×45. For each carrier, S is the sum of v²(−∂f/∂E) along an axis, in 1/mₑ, and A is that of the slopes times the band's curvature in the plane of two axes, in 1/mₑ². For a field along axis 3, r₃ = A₁₂/(S₁S₂), and likewise for the others. None is given where the carriers would have to move along an axis with a mass over 3, since they would hop. A time that changes with energy would raise r. The fit and these sums took 10 s on 16 CPUs (AMD EPYC).

For electrons, axes 1, 2 and 3 lie along (−0.97, 0.19, 0.14), (0.23, 0.67, 0.70) and [0 −1 1].

| T (K) | Per cm³ | S₁ | S₂ | S₃ | A₂₃ | A₁₃ | A₁₂ | r₃ |
| --- | --- | --- | --- | --- | --- | --- | --- | --- |
| 300 | 10¹⁷ | 1.194 | 0.8942 | 0.1785 | 0.1643 | 0.2233 | 1.113 | 1.04 |
| 300 | 10¹⁹ | 1.182 | 0.8820 | 0.1739 | 0.1578 | 0.2158 | 1.089 | 1.04 |
| 300 | 10²⁰ | 1.081 | 0.7830 | 0.1356 | 0.1077 | 0.1563 | 0.9012 | 1.06 |
| 600 | 10¹⁷ | 0.7912 | 0.5482 | 0.08980 | 0.06640 | 0.09899 | 0.5914 | 1.36 |
| 600 | 10¹⁹ | 0.7832 | 0.5413 | 0.08806 | 0.06448 | 0.09655 | 0.5812 | 1.37 |
| 600 | 10²⁰ | 0.7139 | 0.4828 | 0.07391 | 0.04948 | 0.07717 | 0.4957 | 1.44 |
| 900 | 10¹⁷ | 0.5093 | 0.3424 | 0.05102 | 0.03208 | 0.05041 | 0.3301 | 1.89 |
| 900 | 10¹⁹ | 0.5048 | 0.3391 | 0.05033 | 0.03143 | 0.04952 | 0.3256 | 1.90 |
| 900 | 10²⁰ | 0.4663 | 0.3100 | 0.04460 | 0.02616 | 0.04221 | 0.2877 | 1.99 |

### Limits

A mass's error bar is its largest change when a tenth of the k-points is left out of the fit. That covers the sampling alone, and not the functional or the model. Along [0 1 −1] the electrons' mass is over 3, so their motion that way would be by hopping, and band transport's values along it aren't to be believed. Spin–orbit coupling is left out of S9, though heavy elements make up much of a band edge in the run that relaxed the cell, so that side's mass is uncertain. The 4f electrons are held in the core, so their levels and moments, which may trap or scatter carriers, are left out. No Boltzmann mobility is given for holes. The holes' conductivity mass is over 3 electron masses, so they would go only about an atomic spacing between collisions, and band transport doesn't describe them. No Boltzmann mobility is given for electrons. It would need the static permittivity and the elastic constants of this cell from DFT. Whether the crystal can be doped is a question for its defects.

## Thermoelectric transport in LiErAlPbBr9 (S9)

The bands are VASP's, in r²SCAN, with a Hubbard U where the polymorph has one.

The values are those of state S9, which stands for the polymorph. The bands, and any rates of scattering, are those of the calculation of the carriers.

### From the bands alone

The Seebeck coefficient S is the mean entropy that a carrier takes with it, over its charge. It depends on how the time between collisions changes with energy, and not on its size, so with few carriers, all of one kind, the bands nearly settle it. Rigid bands are filled to each doping. Two simple models show how much it hangs on the scattering: one time for all carriers, and a rate in proportion to the density of states, as sound waves give. σ/τ is the conductivity for each second of that one time. A mean S is tr(σS)/tr σ, in which each direction counts by its conductivity, so off-diagonal terms can put it outside the three entries shown. The second model's rate can turn the sign of S, which is that model's doing and no prediction. Where heat excites about as many carriers as the doping gives, electrons and holes cancel in S, which then hangs on the gap and on the ratio of their times.

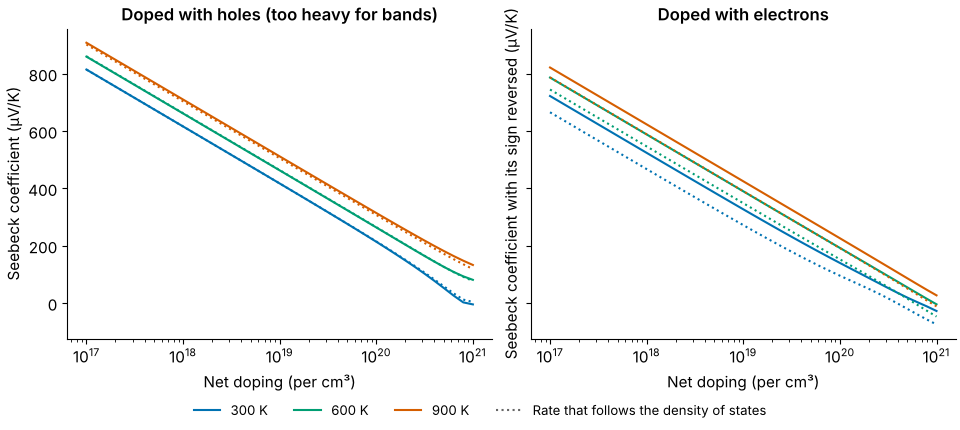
The Seebeck coefficient of LiErAlPbBr9 (S9) from its bands alone, for grains side by side. Solid lines give every carrier the same time between collisions, and dotted ones a rate of scattering in proportion to the density of states. Where the carriers are too heavy for bands, the values are only formal.

With holes, which are too heavy for band transport, so that these are formal values, BoltzTraP2's sums give the following, with S in μV/K:

| T (K) | Net doping per cm³ | Fermi level into the band (eV) | S xx | S yy | S zz | Mean S | Mean S in the second model | σ/τ (S/(m s)) |
| --- | --- | --- | --- | --- | --- | --- | --- | --- |
| 300 | 10¹⁷ | −0.221 | +808 | +866 | +813 | +815 | +815 | 1.62×10¹⁴ |
| 300 | 3×10¹⁷ | −0.192 | +713 | +772 | +719 | +720 | +720 | 4.86×10¹⁴ |
| 300 | 10¹⁸ | −0.161 | +610 | +668 | +615 | +616 | +616 | 1.62×10¹⁵ |
| 300 | 3×10¹⁸ | −0.133 | +515 | +573 | +520 | +522 | +522 | 4.85×10¹⁵ |
| 300 | 10¹⁹ | −0.101 | +411 | +470 | +416 | +417 | +418 | 1.61×10¹⁶ |
| 300 | 3×10¹⁹ | −0.072 | +315 | +375 | +320 | +322 | +322 | 4.75×10¹⁶ |
| 300 | 10²⁰ | −0.039 | +207 | +273 | +212 | +214 | +215 | 1.50×10¹⁷ |
| 300 | 3×10²⁰ | −0.005 | +101 | +186 | +104 | +108 | +112 | 3.72×10¹⁷ |
| 300 | 10²¹ | +0.059 | −44 | +157 | −58 | −4 | +4 | 4.82×10¹⁷ |
| 600 | 10¹⁷ | −0.470 | +862 | +948 | +843 | +860 | +861 | 8.47×10¹³ |
| 600 | 3×10¹⁷ | −0.413 | +768 | +854 | +748 | +765 | +766 | 2.54×10¹⁴ |
| 600 | 10¹⁸ | −0.351 | +664 | +750 | +645 | +662 | +663 | 8.47×10¹⁴ |
| 600 | 3×10¹⁸ | −0.294 | +570 | +655 | +550 | +567 | +568 | 2.54×10¹⁵ |
| 600 | 10¹⁹ | −0.232 | +466 | +552 | +446 | +463 | +464 | 8.42×10¹⁵ |
| 600 | 3×10¹⁹ | −0.174 | +371 | +457 | +351 | +368 | +369 | 2.50×10¹⁶ |
| 600 | 10²⁰ | −0.109 | +268 | +354 | +245 | +264 | +265 | 7.98×10¹⁶ |
| 600 | 3×10²⁰ | −0.045 | +175 | +259 | +144 | +169 | +170 | 2.12×10¹⁷ |
| 600 | 10²¹ | +0.045 | +110 | +148 | +33 | +81 | +77 | 4.70×10¹⁷ |
| 900 | 10¹⁷ | −0.735 | +945 | +967 | +882 | +908 | +902 | 5.69×10¹³ |
| 900 | 3×10¹⁷ | −0.650 | +851 | +872 | +787 | +814 | +808 | 1.71×10¹⁴ |
| 900 | 10¹⁸ | −0.556 | +747 | +769 | +684 | +710 | +704 | 5.69×10¹⁴ |
| 900 | 3×10¹⁸ | −0.471 | +653 | +674 | +589 | +616 | +609 | 1.71×10¹⁵ |
| 900 | 10¹⁹ | −0.377 | +549 | +570 | +485 | +512 | +506 | 5.67×10¹⁵ |
| 900 | 3×10¹⁹ | −0.292 | +455 | +476 | +390 | +417 | +411 | 1.69×10¹⁶ |
| 900 | 10²⁰ | −0.196 | +354 | +371 | +286 | +314 | +308 | 5.47×10¹⁶ |
| 900 | 3×10²⁰ | −0.104 | +268 | +275 | +191 | +222 | +214 | 1.52×10¹⁷ |
| 900 | 10²¹ | +0.013 | +200 | +165 | +95 | +133 | +119 | 3.99×10¹⁷ |

With four different tenths of the k-points left out of the fit, the mean S at 300 K and 10¹⁹ holes per cm³ is +417.4, +417.5, +416.9 and +417.6.

With electrons, BoltzTraP2's sums give the following, with S in μV/K:

| T (K) | Net doping per cm³ | Fermi level into the band (eV) | S xx | S yy | S zz | Mean S | Mean S in the second model | σ/τ (S/(m s)) |
| --- | --- | --- | --- | --- | --- | --- | --- | --- |
| 300 | 10¹⁷ | −0.157 | −728 | −694 | −723 | −722 | −666 | 2.13×10¹⁵ |
| 300 | 3×10¹⁷ | −0.129 | −634 | −599 | −628 | −628 | −571 | 6.39×10¹⁵ |
| 300 | 10¹⁸ | −0.097 | −530 | −495 | −524 | −524 | −468 | 2.13×10¹⁶ |
| 300 | 3×10¹⁸ | −0.069 | −436 | −401 | −430 | −430 | −374 | 6.36×10¹⁶ |
| 300 | 10¹⁹ | −0.036 | −333 | −298 | −327 | −327 | −272 | 2.10×10¹⁷ |
| 300 | 3×10¹⁹ | −0.004 | −242 | −205 | −235 | −236 | −184 | 6.15×10¹⁷ |
| 300 | 10²⁰ | +0.039 | −147 | −107 | −135 | −140 | −96 | 1.88×10¹⁸ |
| 300 | 3×10²⁰ | +0.096 | −66 | −24 | −43 | −57 | −20 | 4.30×10¹⁸ |
| 300 | 10²¹ | +0.191 | +29 | +34 | +18 | +27 | +74 | 5.01×10¹⁸ |
| 600 | 10¹⁷ | −0.377 | −793 | −759 | −783 | −787 | −745 | 1.34×10¹⁵ |
| 600 | 3×10¹⁷ | −0.320 | −698 | −664 | −688 | −692 | −650 | 4.03×10¹⁵ |
| 600 | 10¹⁸ | −0.258 | −594 | −560 | −584 | −588 | −547 | 1.34×10¹⁶ |
| 600 | 3×10¹⁸ | −0.201 | −500 | −466 | −490 | −494 | −452 | 4.01×10¹⁶ |
| 600 | 10¹⁹ | −0.138 | −396 | −362 | −386 | −390 | −349 | 1.33×10¹⁷ |
| 600 | 3×10¹⁹ | −0.079 | −301 | −268 | −291 | −296 | −255 | 3.89×10¹⁷ |
| 600 | 10²⁰ | −0.010 | −198 | −164 | −188 | −193 | −153 | 1.19×10¹⁸ |
| 600 | 3×10²⁰ | +0.064 | −103 | −72 | −94 | −99 | −60 | 2.82×10¹⁸ |
| 600 | 10²¹ | +0.176 | +11 | +13 | −7 | +4 | +47 | 4.19×10¹⁸ |
| 900 | 10¹⁷ | −0.623 | −823 | −801 | −823 | −822 | −787 | 8.48×10¹⁴ |
| 900 | 3×10¹⁷ | −0.537 | −728 | −706 | −728 | −727 | −693 | 2.54×10¹⁵ |
| 900 | 10¹⁸ | −0.444 | −624 | −602 | −625 | −623 | −589 | 8.47×10¹⁵ |
| 900 | 3×10¹⁸ | −0.359 | −530 | −508 | −530 | −529 | −494 | 2.54×10¹⁶ |
| 900 | 10¹⁹ | −0.265 | −426 | −404 | −426 | −425 | −391 | 8.40×10¹⁶ |
| 900 | 3×10¹⁹ | −0.178 | −331 | −309 | −332 | −330 | −296 | 2.47×10¹⁷ |
| 900 | 10²⁰ | −0.080 | −226 | −206 | −228 | −226 | −192 | 7.71×10¹⁷ |
| 900 | 3×10²⁰ | +0.019 | −129 | −112 | −136 | −131 | −96 | 1.92×10¹⁸ |
| 900 | 10²¹ | +0.155 | −12 | −20 | −49 | −27 | +11 | 3.44×10¹⁸ |

With four different tenths of the k-points left out of the fit, the mean S at 300 K and 10¹⁹ electrons per cm³ is −326.6, −327.2, −327.7 and −326.9.

### Limits

The error bar on a Seebeck coefficient from the bands alone is its largest change when a tenth of the k-points is left out of the fit. That covers the sampling alone, and not the functional or the model. Along [0 1 −1] the electrons' mass is over 3, so their motion that way would be by hopping, and band transport's values along it aren't to be believed. Spin–orbit coupling is left out of S9, though heavy elements make up much of a band edge in the run that relaxed the cell, so that side's mass is uncertain. The 4f electrons are held in the core, so their levels and moments, which may trap or scatter carriers, are left out. No power factor is given for holes. The holes' conductivity mass is over 3 electron masses, so they would go only about an atomic spacing between collisions, and band transport doesn't describe them. No power factor is given for electrons. It would need the static permittivity and the elastic constants of this cell from DFT. The holes are so heavy that they may hop, and the Seebeck coefficient of a band then doesn't apply. The bands are taken as rigid, and as they are at 0 K. Whether the crystal can be doped so far, or survives these temperatures, isn't decided here.
